# Simulated properties of DyZnBi2Cl11, polymorph F3 (part 4 of 4)

The nominal charges in DyZnBi2Cl11 are Dy +3, Zn +2, Bi +3 and Cl -1. A structure search gave the polymorphs and their orderings their names. “The learned potential” is the interatomic potential of that search. PET-MAD and PET-OMat are open learned potentials, and are named wherever they're used. These logs supplement a report on the compound, whose other calculations supply the inputs that aren't derived here.

F3-18, an ordering of polymorph F3, as relaxed in r²SCAN+rVV10 with no U, in fractional coordinates:
P1; a 6.280, b 11.175, c 17.911, α 75.2, β 84.4, γ 77.0
Dy 0.178 0.831 0.948
Dy 0.371 0.754 0.716
Dy 0.970 0.901 0.193
Zn 0.901 0.348 0.501
Zn 0.048 0.665 0.407
Zn 0.523 0.661 0.503
Bi 0.047 0.088 0.676
Bi 0.591 0.192 0.258
Bi 0.526 0.487 0.969
Bi 0.860 0.152 0.963
Bi 0.687 0.406 0.725
Bi 0.295 0.555 0.195
Cl 0.173 0.338 0.214
Cl 0.944 0.868 0.691
Cl 0.428 0.114 0.386
Cl 0.602 0.722 0.954
Cl 0.365 0.928 0.795
Cl 0.655 0.468 0.111
Cl 0.851 0.985 0.864
Cl 0.401 0.967 0.607
Cl 0.920 0.138 0.527
Cl 0.596 0.411 0.304
Cl 0.135 0.595 0.046
Cl 0.693 0.765 0.397
Cl 0.259 0.550 0.697
Cl 0.541 0.987 0.211
Cl 0.948 0.387 0.954
Cl 0.707 0.598 0.795
Cl 0.994 0.131 0.109
Cl 0.171 0.667 0.860
Cl 0.685 0.676 0.607
Cl 0.159 0.739 0.500
Cl 0.972 0.027 0.302
Cl 0.478 0.250 0.044
Cl 0.862 0.676 0.213
Cl 0.606 0.199 0.692
Cl 0.078 0.459 0.401
Cl 0.285 0.046 0.952
Cl 0.034 0.256 0.796
Cl 0.324 0.806 0.111
Cl 0.497 0.325 0.857
Cl 0.067 0.355 0.608
Cl 0.547 0.451 0.510
Cl 0.262 0.734 0.300
Cl 0.827 0.909 0.047
Dy has 7 or 8 Cl at 2.64–3.07 Å; Zn has 4 Cl at 2.25–2.29 Å; Bi has 5 to 8 Cl at 2.44–3.11 Å (uncounted ones from 3.18).
By those neighbours, the Dy polyhedra share edges with one another and form isolated groups; the Zn polyhedra share corners with one another and form chains; the Bi polyhedra share corners, edges and faces with one another and form isolated groups. All the bonds between cations and anions together form a three-dimensional network.

A calculation below may use another cell or other axes, or relax the structure again.

## Dopants and hydrogen in polymorph F3 of DyZnBi₂Cl₁₁

### The set-up

A dopant is useful if it takes a site as an ion of another charge, and leaves its spare electron or hole in a band. For each of the crystal's ions, the ion of one charge more or less that is nearest to it in tabulated radius, from a list of common dopants, was tried where one was near enough. Hydrogen, which gets into most crystals, was put between the sites.

The supercell of 90 atoms, the settings of VASP's r²SCAN+rVV10, the formation energy and the crystal's chemical potentials are those of the native point defects. There the perfect cell's energy was −1465.5272 eV, and HSE06's band edges gave E_v = −0.104 eV and a gap of 4.37 eV.

### The dopants' chemical potentials

Each dopant is as rich as it can be without forming its pure element, or one of a few of its binaries with the crystal's elements. Unlike the crystal's own competing phases, these keep their calculated energies. Its other compounds weren't calculated, and any that form first would raise its formation energy, so these values favour dissolving it. The transition levels don't depend on that. A substitute was tried ionised and neutral, and with one more carrier if the neutral one kept its first, since two carriers together can be cheaper than one.

VASP's last line for each pure dopant is this, with the cell that it's for.

```
Sc2     1 F= -.22179520E+02 E0= -.22170399E+02  d E =-.182421E-01
Li1     1 F= -.23163638E+01 E0= -.23147652E+01  d E =-.319722E-02
Ca1     1 F= -.67532864E+01 E0= -.67508473E+01  d E =-.487821E-02
S32     1 F= -.25202777E+03 E0= -.25202777E+03  d E =-.457657E-12
Cd2     1 F= -.39443639E+02 E0= -.39441394E+02  d E =-.448998E-02
Zr2     1 F= -.45072217E+02 E0= -.45066985E+02  d E =-.104633E-01
H2      1 F= -.67942095E+01 E0= -.67942095E+01  d E =-.125739E-33
```

So for each atom they have −11.0852 eV for Sc, −2.3148 eV for Li, −6.7508 eV for Ca, −7.8759 eV for S, −19.7207 eV for Cd, −22.5335 eV for Zr and −3.3971 eV for H.

For the binaries it printed these.

```
Cl6Sc2      1 F= -.76599341E+02 E0= -.76599341E+02  d E =-.304624E-22
Sc5Cl8      1 F= -.12887132E+03 E0= -.12886255E+03  d E =-.175405E-01
Sc2Cl2      1 F= -.40395996E+02 E0= -.40376271E+02  d E =-.394495E-01
Li1Cl1      1 F= -.12297065E+02 E0= -.12297065E+02  d E =-.566791E-35
Ca2Cl4      1 F= -.53142419E+02 E0= -.53142419E+02  d E =-.490418E-52
Dy8S12      1 F= -.39668147E+03 E0= -.39668147E+03  d E =-.314568E-25
Dy5S7       1 F= -.24267170E+03 E0= -.24266714E+03  d E =-.912749E-02
Dy1S1       1 F= -.44196610E+02 E0= -.44194220E+02  d E =-.478064E-02
Zn1S1       1 F= -.18346047E+02 E0= -.18346047E+02  d E =-.471772E-21
Bi8S12      1 F= -.56905522E+03 E0= -.56905522E+03  d E =-.197384E-11
Bi4S8       1 F= -.30012408E+03 E0= -.30012408E+03  d E =-.527544E-17
Cd1Cl2      1 F= -.35409028E+02 E0= -.35409028E+02  d E =-.670477E-23
Zr2Cl8      1 F= -.11251746E+03 E0= -.11251746E+03  d E =-.244122E-55
Zr6Cl18     1 F= -.28771149E+03 E0= -.28770889E+03  d E =-.520888E-02  mag=     2.0000
Zr1Cl2      1 F= -.40107429E+02 E0= -.40107429E+02  d E =-.842508E-49
Dy6H18      1 F= -.26955358E+03 E0= -.26955358E+03  d E =-.980193E-08
Dy1H2       1 F= -.41010278E+02 E0= -.41008008E+02  d E =-.453820E-02
H2Cl2       1 F= -.20805412E+02 E0= -.20805412E+02  d E =-.170802E-24
```

A binary D_m X_n with a formation energy ΔH from the pure elements allows at most Δμ(D) = (ΔH − n Δμ(X))/m.

| Binary | ΔH (eV for its formula) | Most Δμ of the dopant, Cl-rich (eV) | Most Δμ of the dopant, Cl-poor (eV) |
|---|---|---|---|
| ScCl₃ | −9.37 | −9.42 | −5.25 |
| Sc₅Cl₈ | −25.85 | −5.20 | −2.97 |
| ScCl | −3.15 | −3.17 | −1.78 |
| LiCl | −4.03 | −4.05 | −2.66 |
| CaCl₂ | −7.92 | −7.96 | −5.18 |
| Dy₂S₃ | −12.08 | 2.73 | −0.05 |
| Dy₅S₇ | −28.89 | 3.11 | 0.13 |
| DyS | −4.59 | 5.55 | 1.38 |
| ZnS | −1.91 | 1.87 | −0.91 |
| Bi₂S₃ | −2.20 | 2.06 | −0.72 |
| BiS₂ | −1.06 | 1.56 | −0.52 |
| CdCl₂ | −3.79 | −3.83 | −1.05 |
| ZrCl₄ | −9.93 | −10.00 | −4.44 |
| ZrCl₃ | −7.57 | −7.63 | −3.46 |
| ZrCl₂ | −5.68 | −5.71 | −2.93 |
| DyH₃ | −3.00 | 2.38 | 0.99 |
| DyH₂ | −2.48 | 3.83 | 1.74 |
| HCl | −1.06 | −1.08 | 0.31 |

The lowest limit counts, and the pure element's is 0.

| Dopant | Δμ, Cl-rich (eV) | Δμ, Cl-poor (eV) |
|---|---|---|
| Sc | −9.42, by ScCl₃ | −5.25, by ScCl₃ |
| Li | −4.05, by LiCl | −2.66, by LiCl |
| Ca | −7.96, by CaCl₂ | −5.18, by CaCl₂ |
| S | 0.00, by S | −0.91, by ZnS |
| Cd | −3.83, by CdCl₂ | −1.05, by CdCl₂ |
| Zr | −10.00, by ZrCl₄ | −4.44, by ZrCl₄ |
| H | −1.08, by HCl | 0.00, by H |

### Choosing each dopant's site

Each was first relaxed on every distinct site, neutral, in the potential PET-OMat, which returned these energies in eV. A star marks a relaxation that hadn't ended. An element's distinct sites are numbered, and so are the voids between the atoms, the widest first.

| Dopant | Sites |
|---|---|
| Sc-on-Zn substitute | Zn1 −328.491*; Zn2 −328.240; Zn3 −328.172 |
| Li-on-Zn substitute | Zn1 −321.925; Zn2 −321.909; Zn3 −321.816 |
| Ca-on-Bi substitute | Bi1 −322.056; Bi2 −321.282; Bi3 −322.088; Bi4 −322.045; Bi5 −322.083; Bi6 −322.110 |
| S-on-Cl substitute | Cl1 −320.661; Cl2 −320.603; Cl3 −320.056; Cl4 −320.344; Cl5 −320.517; Cl6 −320.942; Cl7 −320.552; Cl8 −320.396; Cl9 −320.829; Cl10 −320.452; Cl11 −321.069; Cl12 −320.522; Cl13 −320.325; Cl14 −320.256; Cl15 −320.757; Cl16 −320.820; Cl17 −320.445; Cl18 −320.408; Cl19 −320.750; Cl20 −320.536; Cl21 −320.218; Cl22 −320.509; Cl23 −320.268; Cl24 −320.776; Cl25 −320.722; Cl26 −320.350; Cl27 −320.849; Cl28 −320.424; Cl29 −321.075; Cl30 −320.952; Cl31 −320.749; Cl32 −320.848; Cl33 −320.640 |
| Cd-on-Dy substitute | Dy1 −310.786; Dy2 −310.948; Dy3 −310.825 |
| Zr-on-Dy substitute | Dy1 −322.560; Dy2 −322.624; Dy3 −322.759 |
| H interstitial | void 1 −321.290; void 2 −321.298; void 3 −321.401*; void 4 −321.290; void 5 −321.203; void 6 −321.798; void 7 −321.181; void 8 −321.595 |

Together these 59 relaxations took 2 min of wall time on 60 CPU cores.

### The dopants, one by one

Each cell's orbitals, correction and error bar are found as for the native defects.

#### The Sc-on-Zn substitute, on site Zn1

##### Charge +1

VASP printed this energy after each step of the relaxation, in eV, and then these last iterations.

```
   1 F= -.14730666E+04 E0= -.14730666E+04  d E =-.208994E-35
   1 F= -.14736382E+04 E0= -.14736382E+04  d E =-.147364E+04
   2 F= -.14737385E+04 E0= -.14737385E+04  d E =-.147374E+04
   3 F= -.14737919E+04 E0= -.14737919E+04  d E =-.147379E+04
   4 F= -.14738271E+04 E0= -.14738271E+04  d E =-.147383E+04
   5 F= -.14738487E+04 E0= -.14738487E+04  d E =-.147385E+04
   6 F= -.14738729E+04 E0= -.14738729E+04  d E =-.147387E+04
   7 F= -.14738957E+04 E0= -.14738957E+04  d E =-.147390E+04
   8 F= -.14739116E+04 E0= -.14739116E+04  d E =-.147391E+04
   9 F= -.14739271E+04 E0= -.14739271E+04  d E =-.147393E+04
  10 F= -.14739471E+04 E0= -.14739471E+04  d E =-.147395E+04
  11 F= -.14739645E+04 E0= -.14739645E+04  d E =-.147396E+04
  12 F= -.14739900E+04 E0= -.14739900E+04  d E =-.147399E+04
  13 F= -.14740184E+04 E0= -.14740184E+04  d E =-.147402E+04
  14 F= -.14740452E+04 E0= -.14740452E+04  d E =-.147405E+04
  15 F= -.14740682E+04 E0= -.14740682E+04  d E =-.147407E+04
  16 F= -.14740870E+04 E0= -.14740870E+04  d E =-.147409E+04
  17 F= -.14741002E+04 E0= -.14741002E+04  d E =-.147410E+04
  18 F= -.14741088E+04 E0= -.14741088E+04  d E =-.147411E+04
  19 F= -.14741145E+04 E0= -.14741145E+04  d E =-.147411E+04
  20 F= -.14741205E+04 E0= -.14741205E+04  d E =-.147412E+04
  21 F= -.14741249E+04 E0= -.14741249E+04  d E =-.147412E+04
  22 F= -.14741285E+04 E0= -.14741285E+04  d E =-.147413E+04
  23 F= -.14741337E+04 E0= -.14741337E+04  d E =-.147413E+04
   1 F= -.14741360E+04 E0= -.14741360E+04  d E =-.122399E-21
   1 F= -.14741156E+04 E0= -.14741156E+04  d E =-.110568E-11
   1 F= -.14741404E+04 E0= -.14741404E+04  d E =-.746621E-16
   1 F= -.14741388E+04 E0= -.14741388E+04  d E =-.333027E-17
   1 F= -.14741456E+04 E0= -.14741456E+04  d E =-.972333E-20
   1 F= -.14741433E+04 E0= -.14741433E+04  d E =-.231869E-20

       N       E                     dE             d eps       ncg     rms          rms(c)
...
DAV:   8    -0.147414856518E+04   -0.39801E-02   -0.17228E-01   768   0.983E-01    0.967E-01
DAV:   9    -0.147414419261E+04    0.43726E-02   -0.28660E-02   928   0.463E-01    0.512E-01
DAV:  10    -0.147414347420E+04    0.71841E-03   -0.71663E-03   936   0.208E-01    0.291E-01
DAV:  11    -0.147414315058E+04    0.32361E-03   -0.27007E-03   912   0.179E-01    0.140E-01
DAV:  12    -0.147414325496E+04   -0.10438E-03   -0.19492E-03   728   0.110E-01    0.791E-02
DAV:  13    -0.147414328774E+04   -0.32775E-04   -0.34939E-04   424   0.569E-02
   1 F= -.14741433E+04 E0= -.14741433E+04  d E =-.231869E-20

  free  energy   TOTEN  =     -1474.14328774 eV
  energy  without entropy=    -1474.14328774  energy(sigma->0) =    -1474.14328774
```

At this charge every ion could keep its nominal one. It started from the perfect crystal's positions, slightly shaken. In 30 steps F fell by 1.08 eV, E0 ended at −1474.1433 eV, and the largest force ended at 0.058 eV/Å. Its electrons are even in number, and this run had no unpaired spins. The relaxation and the second sampling of k took 50 min of wall time on 16 CPU cores.

Its atoms are Cl 1 to 66, Sc 67, Zn 68 to 72, Dy 73 to 78 and Bi 79 to 90. These are the relaxed atoms nearest to the defect, and any others that moved far.

| Atom | From the defect (Å) | Offset x, y, z (Å) | Moved (Å) |
|---|---|---|---|
| Sc67 (the defect's) | 0.00 | 0.00 0.00 0.00 | 0.76 |
| Cl42 | 2.32 | −0.37 −2.14 0.80 | 0.55 |
| Cl64 | 2.44 | −1.63 1.62 0.82 | 0.17 |
| Cl25 | 2.47 | 1.77 1.26 −1.18 | 0.21 |
| Cl43 | 2.52 | −1.23 −0.15 −2.20 | 0.90 |
| Cl30 | 2.55 | 1.36 0.49 2.10 | 0.57 |
| Zn72 | 4.12 | −1.21 3.90 0.57 | 0.15 |
| Cl3 | 4.13 | 2.85 −2.60 −1.46 | 0.09 |
| Zn69 | 4.21 | 1.98 3.55 −1.11 | 0.16 |
| Cl57 | 4.22 | −1.57 −0.46 3.89 | 0.08 |
| Bi79 | 4.38 | 0.91 −1.73 3.93 | 0.34 |
| Cl45 | 4.64 | −0.09 4.45 −1.29 | 0.05 |
| Cl36 | 4.71 | −3.47 −2.89 −1.35 | 0.25 |
| Bi89 | 4.77 | −0.45 1.95 4.33 | 0.09 |

VASP's levels round the last filled one were these, in eV.

```
 k-point     1 :       0.2300   -0.2720   -0.4580
  band No.  band energies     occupation
    318       0.2408      2.00000
    319       0.2535      2.00000
    320       0.2911      2.00000
    321       0.3184      2.00000
    322       0.4016      2.00000
    323       0.4176      2.00000
    324       3.9379      0.00000
    325       4.1244      0.00000
    326       4.2234      0.00000
    327       4.2865      0.00000
    328       4.3973      0.00000
    329       4.4432      0.00000
```

The mean potential at the atoms differs from the perfect cell's so that −0.035 eV is added to each, and the perfect cell's highest filled level, 0.334 eV, is taken away. The shares are from VASP's projections on the atoms.

| Band | Level (eV) | Filling | Atoms spanned | Largest shares |
|---|---|---|---|---|
| 323 | 0.05 | 1.00 | 13.2 | Cl40 22%, Cl60 8%, Cl5 8% |
| 324 | 3.57 | 0.00 | 4.3 | Bi90 45%, Bi87 14%, Cl44 9% |
| 325 | 3.75 | 0.00 | 4.6 | Bi79 38%, Sc67 26%, Bi89 5% |

VASP's potentials at the atoms were these, in eV.

```
       1 -96.4177       2 -96.5022       3 -95.9177       4 -96.1755       5 -96.1962
       6 -96.5804       7 -96.3122       8 -96.1625       9 -96.4606      10 -96.0321
      11 -96.6944      12 -96.6503      13 -96.0545      14 -96.4761      15 -96.5256
      16 -96.4177      17 -96.1104      18 -96.2387      19 -96.5607      20 -96.7193
      21 -96.1172      22 -96.0983      23 -96.5531      24 -96.3937      25 -96.7274
      26 -96.4551      27 -96.5258      28 -96.3041      29 -96.6176      30 -96.4460
      31 -96.6502      32 -96.7255      33 -96.8634      34 -96.5471      35 -96.5604
      36 -96.0871      37 -96.4453      38 -96.6747      39 -96.6372      40 -95.8761
      41 -96.1517      42 -95.9310      43 -96.3575      44 -97.2664      45 -96.8019
      46 -96.3353      47 -96.1428      48 -96.8804      49 -96.5907      50 -96.4998
      51 -96.4674      52 -96.8067      53 -96.7873      54 -96.4544      55 -96.3729
      56 -96.0975      57 -96.5786      58 -96.7662      59 -96.2946      60 -96.2309
      61 -96.7125      62 -96.8407      63 -96.5346      64 -96.9472      65 -96.8597
      66 -96.5499      67 -53.9428      68 -42.1453      69 -42.3717      70 -42.1896
      71 -42.3753      72 -42.4168      73 -40.6162      74 -40.5381      75 -40.8236
      76 -40.9230      77 -40.7039      78 -40.4838      79 -70.9510      80 -70.2977
      81 -70.6672      82 -70.6550      83 -70.5618      84 -70.6941      85 -70.7791
      86 -70.5210      87 -70.9643      88 -70.8962      89 -70.8417      90 -70.9984
```

The point-charge model gives +0.110 eV for the images. Beyond 5.76 Å the 58 far atoms' potentials differ from the model's by +0.039 V, with a scatter of 0.163 V. So E_corr = 0.110 − (+1)(0.039) = +0.071 eV.

E_defect − E_perfect = −1474.1433 − (−1465.5272) = −8.616 eV.

With the second sampling of k the same atoms gave this.

```
   1 F= -.14741277E+04 E0= -.14741277E+04  d E =-.177144E-27
```

There the difference is −1474.1277 − (−1465.5126) = −8.615 eV. The error bar is √(0.001² + 0.163² + 0.006²), which is rounded to 0.17 eV.

Against the pure elements, with E_F = 0, E_f = −8.616 + (0.071) + (−8.558) − (−11.085) + (+1)(−0.104) = −6.12 ± 0.17 eV. It becomes −6.12 + (−3.79) − (−9.42) = −0.48 eV when Cl-rich and −6.12 + (−1.01) − (−5.25) = −1.87 eV when Cl-poor.

##### Charge 0

VASP printed this energy after each step of the relaxation, in eV, and then these last iterations.

```
   1 F= -.14700134E+04 E0= -.14700134E+04  d E =-.380952E-04  mag=     1.0000
   1 F= -.14703422E+04 E0= -.14703422E+04  d E =-.147034E+04  mag=     1.0000
   2 F= -.14704919E+04 E0= -.14704919E+04  d E =-.147049E+04  mag=     1.0000
   3 F= -.14705465E+04 E0= -.14705465E+04  d E =-.147055E+04  mag=     1.0000
   4 F= -.14706663E+04 E0= -.14706663E+04  d E =-.147067E+04  mag=     1.0000
   5 F= -.14706896E+04 E0= -.14706896E+04  d E =-.147069E+04  mag=     1.0000
   6 F= -.14707104E+04 E0= -.14707104E+04  d E =-.147071E+04  mag=     1.0000
   7 F= -.14707181E+04 E0= -.14707181E+04  d E =-.147072E+04  mag=     1.0000
   8 F= -.14707229E+04 E0= -.14707229E+04  d E =-.147072E+04  mag=     1.0000
   9 F= -.14707247E+04 E0= -.14707247E+04  d E =-.147072E+04  mag=     1.0000
   1 F= -.14707256E+04 E0= -.14707256E+04  d E =-.160261E-78  mag=     1.0000

       N       E                     dE             d eps       ncg     rms          rms(c)
...
DAV:   4    -0.147072687759E+04    0.67498E-03   -0.96640E-02  2128   0.896E-01    0.482E-01
DAV:   5    -0.147072728494E+04   -0.40735E-03   -0.14037E-02  1680   0.303E-01    0.420E-01
DAV:   6    -0.147072645034E+04    0.83460E-03   -0.19219E-03  1456   0.154E-01    0.216E-01
DAV:   7    -0.147072580093E+04    0.64941E-03   -0.27256E-03  1784   0.160E-01    0.125E-01
DAV:   8    -0.147072560051E+04    0.20043E-03   -0.11112E-03  1336   0.142E-01    0.157E-01
DAV:   9    -0.147072555856E+04    0.41949E-04   -0.10675E-03  1288   0.696E-02
   1 F= -.14707256E+04 E0= -.14707256E+04  d E =-.160261E-78  mag=     1.0000

  free  energy   TOTEN  =     -1470.72555856 eV
  energy  without entropy=    -1470.72555856  energy(sigma->0) =    -1470.72555856
```

It has 1 electron more than the nominal charges would give. It started from PET-OMat's structure, with the bonds round one or two ions bent to hold the extra charge, slightly shaken. In 11 steps F fell by 0.71 eV, E0 ended at −1470.7256 eV, and the largest force ended at 0.030 eV/Å. The cell's moment is 1.00 μB. The relaxation and the second sampling of k took 43 min of wall time on 16 CPU cores.

Its atoms are Cl 1 to 66, Sc 67, Zn 68 to 72, Dy 73 to 78 and Bi 79 to 90. These are the relaxed atoms nearest to the defect, and any others that moved far or hold much spin, with the moments that VASP found in their spheres.

| Atom | From the defect (Å) | Offset x, y, z (Å) | Moved (Å) | Moment (μB) |
|---|---|---|---|---|
| Sc67 (the defect's) | 0.00 | 0.00 0.00 0.00 | 0.62 | 0.01 |
| Cl42 | 2.37 | −0.40 −2.12 0.99 | 0.41 | 0.00 |
| Cl43 | 2.42 | −1.10 −0.38 −2.12 | 1.26 | 0.01 |
| Cl64 | 2.43 | −1.69 1.59 0.72 | 0.15 | 0.00 |
| Cl25 | 2.47 | 1.71 1.29 −1.23 | 0.31 | 0.00 |
| Cl30 | 2.52 | 1.36 0.55 2.05 | 0.44 | 0.00 |
| Cl3 | 4.07 | 2.72 −2.60 −1.56 | 0.10 | 0.00 |
| Zn72 | 4.12 | −1.32 3.88 0.48 | 0.14 | 0.00 |
| Bi79 | 4.17 | 0.74 −1.76 3.70 | 0.23 | 0.00 |
| Cl57 | 4.17 | −1.70 −0.45 3.78 | 0.07 | 0.00 |
| Zn69 | 4.21 | 1.88 3.58 −1.19 | 0.20 | 0.00 |
| Cl45 | 4.67 | −0.19 4.45 −1.39 | 0.05 | 0.00 |
| Cl41 | 4.72 | 2.54 −3.27 2.27 | 0.11 | 0.00 |
| Bi89 | 4.73 | −0.54 1.95 4.27 | 0.05 | 0.00 |
| Bi90 | 6.11 | −3.68 1.16 −4.74 | 0.19 | 0.55 |

VASP's levels round the last filled one were these, in eV.

```
 spin component 1
 k-point     1 :       0.2300   -0.2720   -0.4580
  band No.  band energies     occupation
    319       0.2338      1.00000
    320       0.2496      1.00000
    321       0.2800      1.00000
    322       0.3184      1.00000
    323       0.3586      1.00000
    324       3.0868      1.00000
    325       4.1585      0.00000
    326       4.2637      0.00000
    327       4.3086      0.00000
    328       4.3708      0.00000
    329       4.4085      0.00000
    330       4.4408      0.00000
 spin component 2
 k-point     1 :       0.2300   -0.2720   -0.4580
  band No.  band energies     occupation
    318       0.2105      1.00000
    319       0.2368      1.00000
    320       0.2608      1.00000
    321       0.2880      1.00000
    322       0.3226      1.00000
    323       0.3629      1.00000
    324       4.1204      0.00000
    325       4.1825      0.00000
    326       4.2729      0.00000
    327       4.3438      0.00000
    328       4.3994      0.00000
    329       4.4319      0.00000
```

The mean potential at the atoms differs from the perfect cell's so that −0.059 eV is added to each, and the perfect cell's highest filled level, 0.334 eV, is taken away. The shares are from VASP's projections on the atoms.

| Spin | Band | Level (eV) | Filling | Atoms spanned | Largest shares |
|---|---|---|---|---|---|
| up | 324 | 2.69 | 1.00 | 2.2 | Bi90 66%, Cl44 7%, Cl23 5% |
| up | 325 | 3.77 | 0.00 | 2.9 | Sc67 53%, Bi79 25%, Bi86 3% |
| down | 323 | −0.03 | 1.00 | 24.8 | Cl40 14%, Cl5 5%, Cl60 5% |
| down | 324 | 3.73 | 0.00 | 7.2 | Bi90 23%, Sc67 20%, Bi87 17% |

The extra carrier sits on Bi90, 6.1 Å away, so this state is a polaron at a distance from the defect, and a nearer ion might bind it more strongly.

E_defect − E_perfect = −1470.7256 − (−1465.5272) = −5.198 eV.

With the second sampling of k the same atoms gave this.

```
   1 F= -.14707093E+04 E0= -.14707093E+04  d E =-.269238E-12  mag=     1.0000
```

There the difference is −1470.7094 − (−1465.5126) = −5.197 eV. The error bar is √(0.002² + 0.002²), which is rounded to 0.01 eV.

Against the pure elements, with E_F = 0, E_f = −5.198 + (−8.558) − (−11.085) = −2.67 ± 0.01 eV. It becomes −2.67 + (−3.79) − (−9.42) = 2.97 eV when Cl-rich and −2.67 + (−1.01) − (−5.25) = 1.58 eV when Cl-poor.

##### Charge −1

VASP printed this energy after each step of the relaxation, in eV, and then these last iterations.

```
   1 F= -.14664942E+04 E0= -.14664926E+04  d E =-.314701E-02
   1 F= -.14667307E+04 E0= -.14667307E+04  d E =-.146673E+04
   2 F= -.14668663E+04 E0= -.14668663E+04  d E =-.146687E+04
   3 F= -.14670164E+04 E0= -.14670164E+04  d E =-.146702E+04
   4 F= -.14672201E+04 E0= -.14672201E+04  d E =-.146722E+04
   5 F= -.14672868E+04 E0= -.14672868E+04  d E =-.146729E+04
   6 F= -.14673194E+04 E0= -.14673194E+04  d E =-.146732E+04
   7 F= -.14673330E+04 E0= -.14673330E+04  d E =-.146733E+04
   8 F= -.14673428E+04 E0= -.14673428E+04  d E =-.146734E+04
   9 F= -.14673485E+04 E0= -.14673485E+04  d E =-.146735E+04
  10 F= -.14673518E+04 E0= -.14673518E+04  d E =-.146735E+04
  11 F= -.14673544E+04 E0= -.14673544E+04  d E =-.146735E+04
  12 F= -.14673568E+04 E0= -.14673568E+04  d E =-.146736E+04
  13 F= -.14673590E+04 E0= -.14673590E+04  d E =-.146736E+04
  14 F= -.14673591E+04 E0= -.14673591E+04  d E =-.146736E+04
  15 F= -.14673606E+04 E0= -.14673606E+04  d E =-.146736E+04
   1 F= -.14673609E+04 E0= -.14673609E+04  d E =-.684469E-12

       N       E                     dE             d eps       ncg     rms          rms(c)
DAV:   1    -0.146740021921E+04   -0.14674E+04   -0.10991E+00   696   0.197E+00    0.268E+00
DAV:   2    -0.146737380797E+04    0.26411E-01   -0.12232E-01   856   0.984E-01    0.816E-01
DAV:   3    -0.146736062261E+04    0.13185E-01   -0.43452E-02   736   0.488E-01    0.287E-01
DAV:   4    -0.146736091040E+04   -0.28779E-03   -0.23043E-02  1072   0.415E-01    0.254E-01
DAV:   5    -0.146736099898E+04   -0.88580E-04   -0.25649E-03   736   0.154E-01    0.207E-01
DAV:   6    -0.146736085339E+04    0.14559E-03   -0.30407E-04   416   0.716E-02
   1 F= -.14673609E+04 E0= -.14673609E+04  d E =-.684469E-12

  free  energy   TOTEN  =     -1467.36085339 eV
  energy  without entropy=    -1467.36085339  energy(sigma->0) =    -1467.36085339
```

It has 2 electrons more than the nominal charges would give. It started from the neutral state's atoms. In 17 steps F fell by 0.87 eV, E0 ended at −1467.3609 eV, and the largest force ended at 0.029 eV/Å. Its electrons are even in number, and this run had no unpaired spins. The relaxation and the second sampling of k took 34 min of wall time on 16 CPU cores.

Its atoms are Cl 1 to 66, Sc 67, Zn 68 to 72, Dy 73 to 78 and Bi 79 to 90. These are the relaxed atoms nearest to the defect, and any others that moved far.

| Atom | From the defect (Å) | Offset x, y, z (Å) | Moved (Å) |
|---|---|---|---|
| Sc67 (the defect's) | 0.00 | 0.00 0.00 0.00 | 0.53 |
| Cl43 | 2.37 | −0.68 −0.75 −2.14 | 1.91 |
| Cl42 | 2.38 | −0.54 −2.06 1.06 | 0.47 |
| Cl64 | 2.43 | −1.82 1.55 0.47 | 0.06 |
| Cl30 | 2.48 | 1.27 0.61 2.04 | 0.36 |
| Cl25 | 2.49 | 1.62 1.45 −1.21 | 0.46 |
| Cl3 | 4.04 | 2.55 −2.63 −1.70 | 0.08 |
| Zn72 | 4.13 | −1.47 3.84 0.31 | 0.08 |
| Cl57 | 4.18 | −1.85 −0.38 3.73 | 0.12 |
| Bi79 | 4.19 | 0.58 −1.73 3.77 | 0.41 |
| Zn69 | 4.32 | 1.75 3.74 −1.30 | 0.31 |
| Cl41 | 4.61 | 2.41 −3.24 2.23 | 0.11 |
| Bi89 | 4.69 | −0.69 2.01 4.18 | 0.03 |
| Cl36 | 4.77 | −3.92 −2.32 −1.43 | 0.49 |
| Bi86 | 4.98 | −2.77 −2.06 −3.59 | 0.42 |
| Bi90 | 5.90 | −3.71 0.81 −4.51 | 0.69 |
| Cl34 | 7.18 | −5.19 −1.30 −4.79 | 0.41 |
| Cl23 | 8.15 | 6.14 2.80 −4.57 | 0.31 |

These pairs are much closer than any of their kind in the perfect crystal: Bi–Bi at 3.16 Å.

VASP's levels round the last filled one were these, in eV.

```
 k-point     1 :       0.2300   -0.2720   -0.4580
  band No.  band energies     occupation
    319       0.4487      2.00000
    320       0.4755      2.00000
    321       0.5301      2.00000
    322       0.5459      2.00000
    323       0.6870      2.00000
    324       2.6506      2.00000
    325       4.1842      0.00000
    326       4.2762      0.00000
    327       4.3158      0.00000
    328       4.3344      0.00000
    329       4.4007      0.00000
    330       4.4200      0.00000
```

The mean potential at the atoms differs from the perfect cell's so that −0.073 eV is added to each, and the perfect cell's highest filled level, 0.334 eV, is taken away. The shares are from VASP's projections on the atoms.

| Band | Level (eV) | Filling | Atoms spanned | Largest shares |
|---|---|---|---|---|
| 321 | 0.12 | 1.00 | 9.3 | Cl14 20%, Cl54 17%, Cl23 12% |
| 322 | 0.14 | 1.00 | 5.6 | Cl23 35%, Cl61 16%, Cl54 11% |
| 323 | 0.28 | 1.00 | 3 | Cl14 53%, Cl54 22%, Cl23 5% |
| 324 | 2.24 | 1.00 | 3.7 | Bi90 45%, Bi86 23%, Cl14 5% |
| 325 | 3.78 | 0.00 | 11.7 | Bi85 21%, Bi83 13%, Bi81 11% |

An extra carrier sits on Bi90, 5.9 Å away, so this state is a polaron at a distance from the defect, and a nearer ion might bind it more strongly.

VASP's potentials at the atoms were these, in eV.

```
       1 -96.5068       2 -96.5956       3 -96.1005       4 -96.3637       5 -96.4803
       6 -96.7875       7 -96.1023       8 -96.4126       9 -96.6808      10 -96.2638
      11 -96.7705      12 -96.7519      13 -96.3491      14 -95.2237      15 -96.6611
      16 -96.6689      17 -96.3837      18 -96.4719      19 -96.8389      20 -96.9400
      21 -96.3087      22 -96.3121      23 -95.2318      24 -96.6611      25 -96.7306
      26 -96.2250      27 -96.4493      28 -96.4525      29 -96.8490      30 -96.5089
      31 -96.9069      32 -96.8519      33 -96.5047      34 -96.4571      35 -96.7927
      36 -95.8270      37 -96.3197      38 -96.4523      39 -96.7318      40 -96.0963
      41 -96.0782      42 -96.2330      43 -96.1515      44 -96.3577      45 -96.9541
      46 -96.3198      47 -96.2375      48 -96.4602      49 -96.5442      50 -96.2796
      51 -96.3184      52 -96.8187      53 -96.8424      54 -95.2462      55 -96.2380
      56 -96.1696      57 -96.5689      58 -96.9628      59 -96.4622      60 -96.4971
      61 -95.5268      62 -96.7057      63 -96.7850      64 -97.0948      65 -96.5067
      66 -96.7037      67 -53.8731      68 -42.4206      69 -42.5294      70 -42.4285
      71 -42.3745      72 -42.5414      73 -40.7818      74 -40.7935      75 -39.9404
      76 -40.6300      77 -40.6192      78 -40.6342      79 -70.8911      80 -70.4759
      81 -70.8698      82 -70.8534      83 -70.8518      84 -70.8844      85 -71.0551
      86 -69.6805      87 -70.6750      88 -70.5910      89 -70.7533      90 -69.4515
```

The point-charge model gives +0.110 eV for the images. Beyond 5.76 Å the 62 far atoms' potentials differ from the model's by −0.142 V, with a scatter of 0.305 V. So E_corr = 0.110 − (−1)(−0.142) = −0.032 eV.

E_defect − E_perfect = −1467.3609 − (−1465.5272) = −1.834 eV.

With the second sampling of k the same atoms gave this.

```
   1 F= -.14673498E+04 E0= -.14673498E+04  d E =-.260363E-11
```

There the difference is −1467.3498 − (−1465.5126) = −1.837 eV. The error bar is √(0.004² + 0.305² + 0.000²), which is rounded to 0.31 eV.

Against the pure elements, with E_F = 0, E_f = −1.834 + (−0.032) + (−8.558) − (−11.085) + (−1)(−0.104) = 0.77 ± 0.31 eV. It becomes 0.77 + (−3.79) − (−9.42) = 6.40 eV when Cl-rich and 0.77 + (−1.01) − (−5.25) = 5.01 eV when Cl-poor.

##### Its transition levels

Its lowest states cross where E_F = (0.77 − (−6.12))/2 = 3.44 eV, from +1 to −1.

#### The Li-on-Zn substitute, on site Zn1

##### Charge 0

VASP printed this energy after each step of the relaxation, in eV, and then these last iterations.

```
   1 F= -.14574277E+04 E0= -.14574238E+04  d E =-.780865E-02  mag=     0.9940
   1 F= -.14582710E+04 E0= -.14582684E+04  d E =-.145827E+04  mag=     0.9998
   2 F= -.14584282E+04 E0= -.14584257E+04  d E =-.145843E+04  mag=     0.9996
   3 F= -.14584772E+04 E0= -.14584751E+04  d E =-.145848E+04  mag=     0.9996
   4 F= -.14584943E+04 E0= -.14584922E+04  d E =-.145849E+04  mag=     0.9997
   5 F= -.14585082E+04 E0= -.14585063E+04  d E =-.145851E+04  mag=     0.9999
   6 F= -.14585171E+04 E0= -.14585157E+04  d E =-.145852E+04  mag=     0.9999
   7 F= -.14585228E+04 E0= -.14585216E+04  d E =-.145852E+04  mag=     0.9997
   8 F= -.14585254E+04 E0= -.14585244E+04  d E =-.145853E+04  mag=     0.9998
   9 F= -.14585271E+04 E0= -.14585263E+04  d E =-.145853E+04  mag=     0.9997
  10 F= -.14585279E+04 E0= -.14585271E+04  d E =-.145853E+04  mag=     0.9995
  11 F= -.14585284E+04 E0= -.14585276E+04  d E =-.145853E+04  mag=     0.9995
   1 F= -.14585290E+04 E0= -.14585283E+04  d E =-.129765E-02  mag=     0.9988

       N       E                     dE             d eps       ncg     rms          rms(c)
...
DAV:   4    -0.145852974512E+04    0.35601E-02   -0.69543E-02  1632   0.516E-01    0.450E-01
DAV:   5    -0.145852982551E+04   -0.80400E-04   -0.16364E-02  1608   0.242E-01    0.312E-01
DAV:   6    -0.145852951514E+04    0.31038E-03   -0.32919E-03  1480   0.120E-01    0.212E-01
DAV:   7    -0.145852917680E+04    0.33834E-03   -0.14120E-03   864   0.742E-02    0.149E-01
DAV:   8    -0.145852897106E+04    0.20574E-03   -0.15932E-03  1144   0.980E-02    0.763E-02
DAV:   9    -0.145852895059E+04    0.20472E-04   -0.72119E-04   840   0.604E-02
   1 F= -.14585290E+04 E0= -.14585283E+04  d E =-.129765E-02  mag=     0.9988

  free  energy   TOTEN  =     -1458.52895059 eV
  energy  without entropy=    -1458.52765294  energy(sigma->0) =    -1458.52830176
```

It started from PET-OMat's structure, with the bonds round one or two ions bent to hold the extra charge, slightly shaken. In 13 steps F fell by 1.10 eV, E0 ended at −1458.5283 eV, and the largest force ended at 0.035 eV/Å. The cell's moment is 1.00 μB. The relaxation and the second sampling of k took 37 min of wall time on 16 CPU cores.

Its atoms are Li 1, Cl 2 to 67, Zn 68 to 72, Dy 73 to 78 and Bi 79 to 90. These are the relaxed atoms nearest to the defect, and any others that moved far or hold much spin, with the moments that VASP found in their spheres.

| Atom | From the defect (Å) | Offset x, y, z (Å) | Moved (Å) | Moment (μB) |
|---|---|---|---|---|
| Li1 (the defect's) | 0.00 | 0.00 0.00 0.00 | 0.31 | 0.00 |
| Cl65 | 2.32 | −1.90 1.25 0.42 | 0.03 | 0.03 |
| Cl26 | 2.34 | 1.36 0.96 −1.65 | 0.24 | 0.01 |
| Cl43 | 2.39 | −0.43 −2.26 0.65 | 0.24 | 0.00 |
| Cl31 | 2.41 | 1.16 0.54 2.04 | 0.18 | 0.02 |
| Bi79 | 3.61 | 0.53 −2.00 2.96 | 0.38 | 0.00 |
| Cl44 | 3.74 | −2.04 −0.07 −3.13 | 0.02 | 0.02 |
| Zn72 | 3.77 | −1.53 3.44 0.30 | 0.06 | 0.00 |
| Zn69 | 3.79 | 1.58 3.15 −1.38 | 0.03 | 0.00 |
| Cl58 | 4.11 | −1.89 −0.71 3.59 | 0.06 | 0.03 |
| Cl4 | 4.26 | 2.58 −2.91 −1.73 | 0.02 | 0.01 |
| Bi89 | 4.44 | −0.71 1.65 4.06 | 0.10 | 0.00 |
| Cl46 | 4.53 | −0.39 4.26 −1.49 | 0.09 | 0.00 |
| Cl32 | 4.56 | 4.36 1.26 0.44 | 0.02 | 0.00 |
| Cl8 | 7.00 | −0.52 −2.34 6.58 | 0.04 | 0.19 |

VASP's levels round the last filled one were these, in eV.

```
 spin component 1
 k-point     1 :       0.2300   -0.2720   -0.4580
  band No.  band energies     occupation
    314       0.1335      1.00000
    315       0.1482      1.00000
    316       0.1709      1.00000
    317       0.1947      1.00000
    318       0.2173      1.00000
    319       0.2698      0.99958
    320       4.1541      0.00000
    321       4.2508      0.00000
    322       4.3078      0.00000
    323       4.3555      0.00000
    324       4.3806      0.00000
    325       4.5042      0.00000
 spin component 2
 k-point     1 :       0.2300   -0.2720   -0.4580
  band No.  band energies     occupation
    313       0.1573      1.00000
    314       0.1706      1.00000
    315       0.1947      1.00000
    316       0.2118      1.00000
    317       0.2193      1.00000
    318       0.2874      0.98181
    319       0.3465      0.01862
    320       4.1575      0.00000
    321       4.2542      0.00000
    322       4.3109      0.00000
    323       4.3583      0.00000
    324       4.3851      0.00000
```

The mean potential at the atoms differs from the perfect cell's so that +0.022 eV is added to each, and the perfect cell's highest filled level, 0.334 eV, is taken away. The shares are from VASP's projections on the atoms.

| Spin | Band | Level (eV) | Filling | Atoms spanned | Largest shares |
|---|---|---|---|---|---|
| up | 319 | −0.04 | 1.00 | 12.5 | Cl11 21%, Cl26 13%, Cl4 6% |
| up | 320 | 3.84 | 0.00 | 18.3 | Bi85 11%, Bi81 10%, Bi82 9% |
| down | 318 | −0.02 | 0.98 | 12.3 | Cl11 21%, Cl26 14%, Cl4 6% |
| down | 319 | 0.03 | 0.02 | 13.1 | Cl8 22%, Cl39 9%, Cl28 9% |

The orbital that holds the hole, or part of it, spans 13.1 atoms and lies near the valence band's edge, so the hole has gone to the band. From this start the defect doesn't localise that carrier, so this isn't counted as a charge state of its own. The carrier is taken as free, which leaves out any weaker binding.

##### Charge −1

VASP printed this energy after each step of the relaxation, in eV, and then these last iterations.

```
   1 F= -.14576880E+04 E0= -.14576880E+04  d E =-.564981E-25
   1 F= -.14580353E+04 E0= -.14580353E+04  d E =-.145804E+04
   2 F= -.14581270E+04 E0= -.14581270E+04  d E =-.145813E+04
   3 F= -.14581616E+04 E0= -.14581616E+04  d E =-.145816E+04
   4 F= -.14581769E+04 E0= -.14581769E+04  d E =-.145818E+04
   5 F= -.14581851E+04 E0= -.14581851E+04  d E =-.145819E+04
   6 F= -.14581882E+04 E0= -.14581882E+04  d E =-.145819E+04
   7 F= -.14581895E+04 E0= -.14581895E+04  d E =-.145819E+04
   8 F= -.14581907E+04 E0= -.14581907E+04  d E =-.145819E+04
   1 F= -.14581913E+04 E0= -.14581913E+04  d E =-.938949E-16

       N       E                     dE             d eps       ncg     rms          rms(c)
...
DAV:   2    -0.145821375441E+04    0.51134E-01   -0.19802E-01   676   0.100E+00    0.107E+00
DAV:   3    -0.145819097804E+04    0.22776E-01   -0.97075E-02   784   0.596E-01    0.366E-01
DAV:   4    -0.145819166858E+04   -0.69053E-03   -0.36224E-02   944   0.440E-01    0.411E-01
DAV:   5    -0.145819170599E+04   -0.37412E-04   -0.31183E-03   712   0.143E-01    0.265E-01
DAV:   6    -0.145819142816E+04    0.27783E-03   -0.36650E-04   408   0.716E-02    0.174E-01
DAV:   7    -0.145819132297E+04    0.10519E-03   -0.15370E-03   648   0.811E-02
   1 F= -.14581913E+04 E0= -.14581913E+04  d E =-.938949E-16

  free  energy   TOTEN  =     -1458.19132297 eV
  energy  without entropy=    -1458.19132297  energy(sigma->0) =    -1458.19132297
```

At this charge every ion could keep its nominal one. It started from the perfect crystal's positions, slightly shaken. In 10 steps F fell by 0.50 eV, E0 ended at −1458.1913 eV, and the largest force ended at 0.022 eV/Å. Its electrons are even in number, and this run had no unpaired spins. The relaxation and the second sampling of k took 18 min of wall time on 16 CPU cores.

Its atoms are Li 1, Cl 2 to 67, Zn 68 to 72, Dy 73 to 78 and Bi 79 to 90. These are the relaxed atoms nearest to the defect, and any others that moved far.

| Atom | From the defect (Å) | Offset x, y, z (Å) | Moved (Å) |
|---|---|---|---|
| Li1 (the defect's) | 0.00 | 0.00 0.00 0.00 | 0.23 |
| Cl65 | 2.32 | −1.90 1.28 0.40 | 0.07 |
| Cl26 | 2.34 | 1.34 0.94 −1.67 | 0.18 |
| Cl43 | 2.38 | −0.44 −2.25 0.66 | 0.21 |
| Cl31 | 2.40 | 1.21 0.51 2.00 | 0.14 |
| Bi79 | 3.63 | 0.54 −2.00 2.99 | 0.27 |
| Zn72 | 3.79 | −1.55 3.45 0.21 | 0.02 |
| Zn69 | 3.79 | 1.56 3.13 −1.46 | 0.05 |
| Cl44 | 3.82 | −2.05 −0.08 −3.22 | 0.01 |
| Cl58 | 4.07 | −1.89 −0.71 3.53 | 0.08 |
| Cl4 | 4.32 | 2.60 −2.92 −1.82 | 0.02 |
| Bi89 | 4.33 | −0.71 1.65 3.94 | 0.12 |
| Cl32 | 4.56 | 4.37 1.23 0.38 | 0.04 |
| Cl46 | 4.56 | −0.39 4.26 −1.58 | 0.11 |

VASP's levels round the last filled one were these, in eV.

```
 k-point     1 :       0.2300   -0.2720   -0.4580
  band No.  band energies     occupation
    314       0.1697      2.00000
    315       0.1989      2.00000
    316       0.2186      2.00000
    317       0.2303      2.00000
    318       0.2695      2.00000
    319       0.3279      2.00000
    320       4.1248      0.00000
    321       4.2664      0.00000
    322       4.2904      0.00000
    323       4.3361      0.00000
    324       4.3963      0.00000
    325       4.4478      0.00000
```

The mean potential at the atoms differs from the perfect cell's so that −0.002 eV is added to each, and the perfect cell's highest filled level, 0.334 eV, is taken away. The shares are from VASP's projections on the atoms.

| Band | Level (eV) | Filling | Atoms spanned | Largest shares |
|---|---|---|---|---|
| 319 | −0.01 | 1.00 | 12.4 | Cl8 23%, Cl39 9%, Cl28 8% |
| 320 | 3.79 | 0.00 | 12.6 | Bi85 17%, Bi81 13%, Bi82 12% |

VASP's potentials at the atoms were these, in eV.

```
       1 -28.5592       2 -96.6574       3 -96.4327       4 -96.0943       5 -96.4245
       6 -96.4599       7 -96.8219       8 -96.0736       9 -96.4256      10 -96.7415
      11 -96.3063      12 -96.8471      13 -96.7794      14 -96.3305      15 -96.3363
      16 -96.7449      17 -96.6495      18 -96.3763      19 -96.4601      20 -96.8019
      21 -96.7826      22 -96.3760      23 -96.3765      24 -96.2261      25 -96.6543
      26 -96.1113      27 -96.4968      28 -96.3178      29 -96.4966      30 -96.8527
      31 -96.2679      32 -96.8768      33 -96.8719      34 -96.6420      35 -96.5856
      36 -96.8136      37 -96.0470      38 -96.3146      39 -96.0877      40 -96.7205
      41 -96.1307      42 -96.3028      43 -96.1990      44 -96.2145      45 -96.8256
      46 -96.6403      47 -96.1254      48 -96.3948      49 -96.6791      50 -96.4830
      51 -96.1448      52 -96.4113      53 -96.6321      54 -96.6706      55 -96.3059
      56 -96.2222      57 -96.3479      58 -96.5295      59 -96.8824      60 -96.5475
      61 -96.5263      62 -96.4989      63 -96.6857      64 -96.7817      65 -95.9133
      66 -96.8785      67 -96.7962      68 -42.3925      69 -42.2596      70 -42.3932
      71 -42.4455      72 -42.0811      73 -40.8605      74 -40.8022      75 -40.6462
      76 -40.7710      77 -40.5750      78 -40.7056      79 -70.6378      80 -70.5323
      81 -70.9149      82 -70.9315      83 -70.8635      84 -71.0057      85 -71.0815
      86 -70.5009      87 -70.8515      88 -70.8422      89 -70.7433      90 -70.8673
```

The point-charge model gives +0.110 eV for the images. Beyond 5.76 Å the 56 far atoms' potentials differ from the model's by −0.022 V, with a scatter of 0.069 V. So E_corr = 0.110 − (−1)(−0.022) = +0.088 eV.

E_defect − E_perfect = −1458.1913 − (−1465.5272) = 7.336 eV.

With the second sampling of k the same atoms gave this.

```
   1 F= -.14581764E+04 E0= -.14581764E+04  d E =-.195333E-22
```

There the difference is −1458.1764 − (−1465.5126) = 7.336 eV. The error bar is √(0.000² + 0.069² + 0.001²), which is rounded to 0.07 eV.

Against the pure elements, with E_F = 0, E_f = 7.336 + (0.088) + (−8.558) − (−2.315) + (−1)(−0.104) = 1.28 ± 0.07 eV. It becomes 1.28 + (−3.79) − (−4.05) = 1.55 eV when Cl-rich and 1.28 + (−1.01) − (−2.66) = 2.94 eV when Cl-poor.

##### Its transition levels

Only charge −1 counts as a state of its own, so no level is found.

#### The Ca-on-Bi substitute, on site Bi6

##### Charge 0

VASP printed this energy after each step of the relaxation, in eV, and then these last iterations.

```
   1 F= -.14163462E+04 E0= -.14163453E+04  d E =-.181672E-02  mag=     0.9980
   1 F= -.14167080E+04 E0= -.14167078E+04  d E =-.141671E+04  mag=     1.0027
   2 F= -.14167956E+04 E0= -.14167955E+04  d E =-.141680E+04  mag=     1.0045
   3 F= -.14168322E+04 E0= -.14168322E+04  d E =-.141683E+04  mag=     1.0001
   4 F= -.14168542E+04 E0= -.14168542E+04  d E =-.141685E+04  mag=     1.0027
   5 F= -.14168617E+04 E0= -.14168617E+04  d E =-.141686E+04  mag=     0.9997
   6 F= -.14168659E+04 E0= -.14168659E+04  d E =-.141687E+04  mag=     0.9974
   7 F= -.14168685E+04 E0= -.14168685E+04  d E =-.141687E+04  mag=     1.0021
   8 F= -.14168702E+04 E0= -.14168702E+04  d E =-.141687E+04  mag=     1.0012
   1 F= -.14168709E+04 E0= -.14168709E+04  d E =-.524770E-06  mag=     1.0000

       N       E                     dE             d eps       ncg     rms          rms(c)
...
DAV:   5    -0.141687480262E+04    0.54741E-03   -0.14247E-02  1632   0.273E-01    0.420E-01
DAV:   6    -0.141687323575E+04    0.15669E-02   -0.22077E-03  1576   0.148E-01    0.228E-01
DAV:   7    -0.141687127141E+04    0.19643E-02   -0.36429E-03  1896   0.231E-01    0.158E-01
DAV:   8    -0.141687084015E+04    0.43126E-03   -0.27940E-03  1704   0.152E-01    0.177E-01
DAV:   9    -0.141687085819E+04   -0.18038E-04   -0.22451E-03  1440   0.867E-02    0.108E-01
DAV:  10    -0.141687085951E+04   -0.13254E-05   -0.18156E-04   800   0.336E-02
   1 F= -.14168709E+04 E0= -.14168709E+04  d E =-.524770E-06  mag=     1.0000

  free  energy   TOTEN  =     -1416.87085951 eV
  energy  without entropy=    -1416.87085899  energy(sigma->0) =    -1416.87085925
```

It started from PET-OMat's structure, with the bonds round one or two ions bent to hold the extra charge, slightly shaken. In 10 steps F fell by 0.52 eV, E0 ended at −1416.8709 eV, and the largest force ended at 0.036 eV/Å. The cell's moment is 1.00 μB. The relaxation and the second sampling of k took 30 min of wall time on 16 CPU cores.

Its atoms are Cl 1 to 66, Ca 67, Zn 68 to 73, Dy 74 to 79 and Bi 80 to 90. These are the relaxed atoms nearest to the defect, and any others that moved far or hold much spin, with the moments that VASP found in their spheres.

| Atom | From the defect (Å) | Offset x, y, z (Å) | Moved (Å) | Moment (μB) |
|---|---|---|---|---|
| Ca67 (the defect's) | 0.00 | 0.00 0.00 0.00 | 0.12 | 0.00 |
| Cl39 | 2.77 | 1.88 −1.44 −1.44 | 0.08 | 0.01 |
| Cl23 | 2.77 | −2.40 1.36 0.28 | 0.09 | 0.01 |
| Cl61 | 2.79 | 0.65 2.26 −1.49 | 0.03 | 0.00 |
| Cl34 | 2.82 | −1.20 −2.52 0.37 | 0.16 | 0.12 |
| Cl44 | 2.88 | −1.16 −0.30 −2.62 | 0.03 | 0.00 |
| Cl65 | 2.94 | 0.44 2.31 1.76 | 0.02 | 0.01 |
| Cl43 | 2.96 | 1.81 −1.38 1.89 | 0.21 | 0.15 |
| Cl58 | 3.71 | −1.20 −0.28 3.50 | 0.04 | 0.00 |
| Dy76 | 3.82 | −1.16 3.64 −0.13 | 0.05 | 0.00 |
| Bi87 | 4.06 | 0.93 −3.76 1.23 | 0.25 | 0.08 |
| Cl56 | 4.13 | 3.92 1.26 0.28 | 0.04 | 0.00 |
| Zn72 | 4.21 | −0.89 1.99 3.60 | 0.02 | 0.00 |
| Bi88 | 4.30 | 0.88 −1.77 −3.81 | 0.16 | 0.00 |
| Cl54 | 5.90 | −0.71 5.58 1.79 | 0.11 | 0.12 |
| Cl14 | 5.99 | −3.65 4.75 0.23 | 0.09 | 0.12 |

VASP's levels round the last filled one were these, in eV.

```
 spin component 1
 k-point     1 :       0.2300   -0.2720   -0.4580
  band No.  band energies     occupation
    322       0.1372      1.00000
    323       0.1474      1.00000
    324       0.1839      1.00000
    325       0.1981      1.00000
    326       0.2457      1.00000
    327       0.2973      1.00000
    328       4.1666      0.00000
    329       4.2914      0.00000
    330       4.3468      0.00000
    331       4.3833      0.00000
    332       4.4656      0.00000
    333       4.5168      0.00000
 spin component 2
 k-point     1 :       0.2300   -0.2720   -0.4580
  band No.  band energies     occupation
    321       0.1338      1.00000
    322       0.1569      1.00000
    323       0.1907      1.00000
    324       0.2069      1.00000
    325       0.2503      1.00000
    326       0.3034      1.00000
    327       0.4302      0.00000
    328       4.1674      0.00000
    329       4.2930      0.00000
    330       4.3479      0.00000
    331       4.3845      0.00000
    332       4.4672      0.00000
```

The mean potential at the atoms differs from the perfect cell's so that +0.061 eV is added to each, and the perfect cell's highest filled level, 0.334 eV, is taken away. The shares are from VASP's projections on the atoms.

| Spin | Band | Level (eV) | Filling | Atoms spanned | Largest shares |
|---|---|---|---|---|---|
| up | 327 | 0.02 | 1.00 | 15.3 | Cl7 18%, Cl40 9%, Cl38 9% |
| up | 328 | 3.89 | 0.00 | 11.7 | Bi86 18%, Bi82 13%, Bi84 12% |
| down | 326 | 0.03 | 1.00 | 14.6 | Cl7 20%, Cl38 9%, Cl40 8% |
| down | 327 | 0.16 | 0.00 | 8.6 | Bi87 17%, Cl43 16%, Cl54 14% |

The orbital that holds the hole, or part of it, spans 8.6 atoms and lies near the valence band's edge, so the hole has gone to the band. From this start the defect doesn't localise that carrier, so this isn't counted as a charge state of its own. The carrier is taken as free, which leaves out any weaker binding.

##### Charge −1

VASP printed this energy after each step of the relaxation, in eV, and then these last iterations.

```
   1 F= -.14161019E+04 E0= -.14161019E+04  d E =-.202055E-17
   1 F= -.14163360E+04 E0= -.14163360E+04  d E =-.141634E+04
   2 F= -.14163799E+04 E0= -.14163799E+04  d E =-.141638E+04
   3 F= -.14163965E+04 E0= -.14163965E+04  d E =-.141640E+04
   4 F= -.14164036E+04 E0= -.14164036E+04  d E =-.141640E+04
   5 F= -.14164056E+04 E0= -.14164056E+04  d E =-.141641E+04
   6 F= -.14164067E+04 E0= -.14164067E+04  d E =-.141641E+04
   7 F= -.14164070E+04 E0= -.14164070E+04  d E =-.141641E+04
   1 F= -.14164074E+04 E0= -.14164074E+04  d E =-.582199E-42

       N       E                     dE             d eps       ncg     rms          rms(c)
DAV:   1    -0.141645415782E+04   -0.14165E+04   -0.11626E+00   712   0.177E+00    0.246E+00
DAV:   2    -0.141641930205E+04    0.34856E-01   -0.11586E-01   712   0.737E-01    0.782E-01
DAV:   3    -0.141640688946E+04    0.12413E-01   -0.58749E-02   720   0.427E-01    0.254E-01
DAV:   4    -0.141640731915E+04   -0.42970E-03   -0.15616E-02   960   0.340E-01    0.262E-01
DAV:   5    -0.141640737944E+04   -0.60286E-04   -0.15968E-03   728   0.906E-02
   1 F= -.14164074E+04 E0= -.14164074E+04  d E =-.582199E-42

  free  energy   TOTEN  =     -1416.40737944 eV
  energy  without entropy=    -1416.40737944  energy(sigma->0) =    -1416.40737944
```

At this charge every ion could keep its nominal one. It started from the perfect crystal's positions, slightly shaken. In 9 steps F fell by 0.31 eV, E0 ended at −1416.4074 eV, and the largest force ended at 0.033 eV/Å. Its electrons are even in number, and this run had no unpaired spins. The relaxation and the second sampling of k took 16 min of wall time on 16 CPU cores.

Its atoms are Cl 1 to 66, Ca 67, Zn 68 to 73, Dy 74 to 79 and Bi 80 to 90. These are the relaxed atoms nearest to the defect, and any others that moved far.

| Atom | From the defect (Å) | Offset x, y, z (Å) | Moved (Å) |
|---|---|---|---|
| Ca67 (the defect's) | 0.00 | 0.00 0.00 0.00 | 0.12 |
| Cl34 | 2.74 | −1.23 −2.43 0.31 | 0.09 |
| Cl23 | 2.76 | −2.41 1.33 0.26 | 0.07 |
| Cl39 | 2.80 | 1.92 −1.38 −1.50 | 0.04 |
| Cl43 | 2.81 | 1.78 −1.19 1.82 | 0.04 |
| Cl61 | 2.82 | 0.62 2.29 −1.53 | 0.07 |
| Cl65 | 2.89 | 0.45 2.27 1.73 | 0.04 |
| Cl44 | 2.93 | −1.15 −0.28 −2.68 | 0.03 |
| Cl58 | 3.73 | −1.23 −0.26 3.51 | 0.02 |
| Dy76 | 3.87 | −1.23 3.66 −0.10 | 0.08 |
| Bi87 | 3.92 | 1.02 −3.64 1.05 | 0.15 |
| Zn72 | 4.17 | −0.89 2.02 3.54 | 0.04 |
| Cl56 | 4.19 | 3.96 1.33 0.24 | 0.04 |
| Bi88 | 4.31 | 0.91 −1.73 −3.84 | 0.16 |

VASP's levels round the last filled one were these, in eV.

```
 k-point     1 :       0.2300   -0.2720   -0.4580
  band No.  band energies     occupation
    322       0.1949      2.00000
    323       0.2323      2.00000
    324       0.2813      2.00000
    325       0.3204      2.00000
    326       0.3586      2.00000
    327       0.5531      2.00000
    328       4.0648      0.00000
    329       4.2218      0.00000
    330       4.2696      0.00000
    331       4.2984      0.00000
    332       4.3700      0.00000
    333       4.4464      0.00000
```

The mean potential at the atoms differs from the perfect cell's so that +0.049 eV is added to each, and the perfect cell's highest filled level, 0.334 eV, is taken away. The shares are from VASP's projections on the atoms.

| Band | Level (eV) | Filling | Atoms spanned | Largest shares |
|---|---|---|---|---|
| 327 | 0.27 | 1.00 | 7.4 | Cl43 22%, Cl54 16%, Bi87 15% |
| 328 | 3.78 | 0.00 | 9.5 | Bi86 25%, Bi84 14%, Bi82 10% |

VASP's potentials at the atoms were these, in eV.

```
       1 -96.6574       2 -96.8009       3 -96.1568       4 -96.4822       5 -96.5647
       6 -96.9067       7 -95.9661       8 -96.5342       9 -96.8111      10 -96.3281
      11 -96.9607      12 -96.8602      13 -96.4162      14 -95.9339      15 -96.8179
      16 -96.7834      17 -96.4714      18 -96.5684      19 -96.9344      20 -96.9780
      21 -96.3837      22 -96.4470      23 -95.6802      24 -96.7704      25 -96.9699
      26 -96.4128      27 -96.4704      28 -96.5732      29 -96.9555      30 -96.7548
      31 -96.9959      32 -97.0096      33 -96.6607      34 -95.8881      35 -96.9167
      36 -95.8174      37 -96.3349      38 -96.4071      39 -96.3892      40 -96.1908
      41 -96.3921      42 -96.6465      43 -95.7293      44 -96.5179      45 -96.8943
      46 -96.3171      47 -96.4131      48 -96.5763      49 -96.6067      50 -96.2926
      51 -96.2966      52 -96.8201      53 -96.8710      54 -95.8046      55 -96.3030
      56 -96.3220      57 -96.6414      58 -96.9210      59 -96.6004      60 -96.5952
      61 -96.0391      62 -96.7359      63 -96.8932      64 -96.9127      65 -96.7077
      66 -96.8583      67 -50.6805      68 -42.4655      69 -42.6022      70 -42.5301
      71 -42.3853      72 -42.4701      73 -42.4534      74 -40.9292      75 -40.8945
      76 -40.3697      77 -40.7298      78 -40.7511      79 -40.7686      80 -71.0654
      81 -70.5834      82 -70.9976      83 -70.9825      84 -70.9555      85 -70.9744
      86 -71.1780      87 -70.1164      88 -70.6779      89 -70.7746      90 -70.8089
```

The point-charge model gives +0.110 eV for the images. Beyond 5.76 Å the 63 far atoms' potentials differ from the model's by +0.050 V, with a scatter of 0.083 V. So E_corr = 0.110 − (−1)(0.050) = +0.161 eV.

E_defect − E_perfect = −1416.4074 − (−1465.5272) = 49.120 eV.

With the second sampling of k the same atoms gave this.

```
   1 F= -.14163915E+04 E0= -.14163915E+04  d E =-.401274E-31
```

There the difference is −1416.3915 − (−1465.5126) = 49.121 eV. The error bar is √(0.001² + 0.083² + 0.001²), which is rounded to 0.08 eV.

Against the pure elements, with E_F = 0, E_f = 49.120 + (0.161) + (−58.216) − (−6.751) + (−1)(−0.104) = −2.08 ± 0.08 eV. It becomes −2.08 + (−4.19) − (−7.96) = 1.69 eV when Cl-rich and −2.08 + (−0.02) − (−5.18) = 3.08 eV when Cl-poor.

##### Its transition levels

Only charge −1 counts as a state of its own, so no level is found.

#### The S-on-Cl substitute, on site Cl29

##### Charge +1, started with one Bi oxidised by two

VASP printed this energy after each step of the relaxation, in eV, and then these last iterations.

```
   1 F= -.14634446E+04 E0= -.14634374E+04  d E =-.144021E-01
   1 F= -.14646521E+04 E0= -.14646428E+04  d E =-.146465E+04
   2 F= -.14648550E+04 E0= -.14648457E+04  d E =-.146485E+04
   3 F= -.14649486E+04 E0= -.14649403E+04  d E =-.146495E+04
   4 F= -.14651208E+04 E0= -.14651208E+04  d E =-.146512E+04
   5 F= -.14654027E+04 E0= -.14654027E+04  d E =-.146540E+04
   6 F= -.14647786E+04 E0= -.14647786E+04  d E =-.146478E+04
   7 F= -.14656682E+04 E0= -.14656682E+04  d E =-.146567E+04
   8 F= -.14660146E+04 E0= -.14660146E+04  d E =-.146601E+04
   9 F= -.14661790E+04 E0= -.14661790E+04  d E =-.146618E+04
  10 F= -.14663153E+04 E0= -.14663153E+04  d E =-.146632E+04
  11 F= -.14663672E+04 E0= -.14663672E+04  d E =-.146637E+04
  12 F= -.14663976E+04 E0= -.14663976E+04  d E =-.146640E+04
  13 F= -.14664174E+04 E0= -.14664174E+04  d E =-.146642E+04
  14 F= -.14664241E+04 E0= -.14664241E+04  d E =-.146642E+04
  15 F= -.14664282E+04 E0= -.14664282E+04  d E =-.146643E+04
  16 F= -.14664309E+04 E0= -.14664309E+04  d E =-.146643E+04
  17 F= -.14664331E+04 E0= -.14664331E+04  d E =-.146643E+04
  18 F= -.14664346E+04 E0= -.14664346E+04  d E =-.146643E+04
   1 F= -.14664362E+04 E0= -.14664362E+04  d E =-.670122E-11
   1 F= -.14664133E+04 E0= -.14664133E+04  d E =-.404392E-11
   1 F= -.14664371E+04 E0= -.14664371E+04  d E =-.595087E-14

       N       E                     dE             d eps       ncg     rms          rms(c)
...
DAV:   6    -0.146646326364E+04    0.66356E-01   -0.13315E-01  1008   0.139E+00    0.242E+00
DAV:   7    -0.146643915182E+04    0.24112E-01   -0.19571E-01   904   0.128E+00    0.910E-01
DAV:   8    -0.146643873497E+04    0.41685E-03   -0.32694E-02   856   0.637E-01    0.880E-01
DAV:   9    -0.146643666207E+04    0.20729E-02   -0.17772E-02   864   0.279E-01    0.325E-01
DAV:  10    -0.146643700960E+04   -0.34754E-03   -0.31691E-03   840   0.142E-01    0.157E-01
DAV:  11    -0.146643713376E+04   -0.12416E-03   -0.11087E-03   632   0.103E-01
   1 F= -.14664371E+04 E0= -.14664371E+04  d E =-.595087E-14

  free  energy   TOTEN  =     -1466.43713376 eV
  energy  without entropy=    -1466.43713376  energy(sigma->0) =    -1466.43713376
```

It has 2 holes more than the nominal charges would give. It started from the atoms of charge 0, with that cation's neighbours drawn in. In 22 steps F fell by 2.99 eV, E0 ended at −1466.4371 eV, and the largest force ended at 0.045 eV/Å. Its electrons are even in number, and this run had no unpaired spins. The relaxation and the second sampling of k took 58 min of wall time on 16 CPU cores.

Its atoms are S 1, Cl 2 to 66, Zn 67 to 72, Dy 73 to 78 and Bi 79 to 90. These are the relaxed atoms nearest to the defect, and any others that moved far.

| Atom | From the defect (Å) | Offset x, y, z (Å) | Moved (Å) |
|---|---|---|---|
| S1 (the defect's) | 0.00 | 0.00 0.00 0.00 | 0.64 |
| Cl56 | 2.17 | 0.33 −0.70 2.03 | 1.18 |
| Cl47 | 2.76 | −0.70 1.13 −2.41 | 0.42 |
| Bi89 | 2.82 | 1.72 −0.23 −2.22 | 0.19 |
| Bi87 | 2.89 | 1.34 2.03 1.58 | 0.42 |
| Cl16 | 3.28 | −2.76 0.63 1.65 | 0.07 |
| Cl61 | 3.39 | −2.82 −1.52 −1.10 | 0.07 |
| Cl52 | 3.49 | −0.73 3.41 0.02 | 0.15 |
| Cl50 | 3.55 | 2.40 2.39 −1.07 | 0.16 |
| Cl58 | 3.80 | 0.61 −2.52 −2.78 | 0.14 |
| Cl60 | 3.83 | −1.48 −3.17 1.56 | 0.10 |
| Bi88 | 3.90 | 2.92 −1.91 1.75 | 0.46 |
| Cl49 | 4.08 | 3.69 0.73 1.57 | 0.15 |
| Cl28 | 4.09 | 3.67 −1.49 −1.02 | 0.17 |
| Cl27 | 6.26 | 5.13 −3.19 1.61 | 0.30 |

VASP's levels round the last filled one were these, in eV.

```
 k-point     1 :       0.2300   -0.2720   -0.4580
  band No.  band energies     occupation
    318       0.2991      2.00000
    319       0.3325      2.00000
    320       0.3686      2.00000
    321       0.3953      2.00000
    322       0.4344      2.00000
    323       0.5623      2.00000
    324       3.2598      0.00000
    325       3.9977      0.00000
    326       4.1865      0.00000
    327       4.3303      0.00000
    328       4.4171      0.00000
    329       4.4670      0.00000
```

The mean potential at the atoms differs from the perfect cell's so that +0.007 eV is added to each, and the perfect cell's highest filled level, 0.334 eV, is taken away. The shares are from VASP's projections on the atoms.

| Band | Level (eV) | Filling | Atoms spanned | Largest shares |
|---|---|---|---|---|
| 322 | 0.11 | 1.00 | 19.4 | Cl11 13%, Cl48 8%, Bi80 7% |
| 323 | 0.24 | 1.00 | 4.6 | S1 44%, Cl61 9%, Cl56 9% |
| 324 | 2.93 | 0.00 | 3.7 | S1 41%, Cl56 26%, Bi89 15% |
| 325 | 3.67 | 0.00 | 7.9 | Bi88 23%, Bi87 23%, Bi89 9% |

VASP's potentials at the atoms were these, in eV.

```
       1 -93.1305       2 -96.3548       3 -96.9043       4 -95.8527       5 -96.1858
       6 -96.2010       7 -96.6259       8 -96.1805       9 -96.2259      10 -96.5228
      11 -96.0286      12 -96.6949      13 -96.6459      14 -96.1383      15 -96.2751
      16 -96.5843      17 -96.4271      18 -96.1549      19 -96.2962      20 -96.6489
      21 -96.6613      22 -96.0835      23 -96.1866      24 -96.0434      25 -96.4561
      26 -96.7908      27 -97.0082      28 -96.8219      29 -96.2548      30 -96.6786
      31 -96.8498      32 -96.6642      33 -96.7433      34 -96.7933      35 -96.5135
      36 -96.6317      37 -95.9831      38 -96.8138      39 -96.3861      40 -96.5116
      41 -95.8986      42 -96.5808      43 -96.7589      44 -96.1805      45 -96.7760
      46 -96.6912      47 -96.8697      48 -96.1171      49 -96.7695      50 -96.8994
      51 -96.4991      52 -96.7271      53 -96.8742      54 -96.7462      55 -96.2275
      56 -98.2747      57 -96.0532      58 -96.7692      59 -96.6969      60 -96.3521
      61 -96.3186      62 -96.4670      63 -96.5955      64 -96.7773      65 -96.6830
      66 -96.6133      67 -42.1412      68 -42.3102      69 -42.2043      70 -42.3058
      71 -42.2852      72 -42.3151      73 -40.5747      74 -40.5675      75 -40.6402
      76 -40.9057      77 -40.9188      78 -40.4712      79 -71.0656      80 -70.2506
      81 -70.6780      82 -70.7110      83 -70.6454      84 -70.6663      85 -70.8427
      86 -70.3530      87 -70.9535      88 -70.9643      89 -70.9145      90 -70.7479
```

The point-charge model gives +0.110 eV for the images. Beyond 5.76 Å the 59 far atoms' potentials differ from the model's by −0.011 V, with a scatter of 0.107 V. So E_corr = 0.110 − (+1)(−0.011) = +0.121 eV.

E_defect − E_perfect = −1466.4371 − (−1465.5272) = −0.910 eV.

With the second sampling of k the same atoms gave this.

```
   1 F= -.14664177E+04 E0= -.14664177E+04  d E =-.931289E-16
```

There the difference is −1466.4177 − (−1465.5126) = −0.905 eV. The error bar is √(0.005² + 0.107² + 0.001²), which is rounded to 0.11 eV.

Against the pure elements, with E_F = 0, E_f = −0.910 + (0.121) + (−5.949) − (−7.876) + (+1)(−0.104) = 1.03 ± 0.11 eV. It becomes 1.03 + (0.02) − (0.00) = 1.05 eV when Cl-rich and 1.03 + (−1.37) − (−0.91) = 0.57 eV when Cl-poor.

##### Charge +1, another start, with two parallel spins

VASP printed this energy after each step of the relaxation, in eV, and then these last iterations.

```
   1 F= -.14654236E+04 E0= -.14654190E+04  d E =-.922417E-02  mag=     2.0000
   1 F= -.14656138E+04 E0= -.14656138E+04  d E =-.146561E+04  mag=     2.0000
   2 F= -.14656816E+04 E0= -.14656816E+04  d E =-.146568E+04  mag=     2.0000
   3 F= -.14658018E+04 E0= -.14658018E+04  d E =-.146580E+04  mag=     2.0000
   4 F= -.14658489E+04 E0= -.14658489E+04  d E =-.146585E+04  mag=     2.0000
   5 F= -.14658683E+04 E0= -.14658683E+04  d E =-.146587E+04  mag=     2.0000
   6 F= -.14658759E+04 E0= -.14658759E+04  d E =-.146588E+04  mag=     2.0000
   7 F= -.14658794E+04 E0= -.14658794E+04  d E =-.146588E+04  mag=     2.0000
   8 F= -.14658829E+04 E0= -.14658829E+04  d E =-.146588E+04  mag=     2.0000
   9 F= -.14658898E+04 E0= -.14658898E+04  d E =-.146589E+04  mag=     2.0000
  10 F= -.14658978E+04 E0= -.14658978E+04  d E =-.146590E+04  mag=     2.0000
  11 F= -.14659099E+04 E0= -.14659099E+04  d E =-.146591E+04  mag=     2.0000
  12 F= -.14659272E+04 E0= -.14659272E+04  d E =-.146593E+04  mag=     2.0000
  13 F= -.14659399E+04 E0= -.14659399E+04  d E =-.146594E+04  mag=     2.0000
  14 F= -.14659523E+04 E0= -.14659523E+04  d E =-.146595E+04  mag=     2.0000
  15 F= -.14659580E+04 E0= -.14659580E+04  d E =-.146596E+04  mag=     2.0000
  16 F= -.14659606E+04 E0= -.14659606E+04  d E =-.146596E+04  mag=     2.0000
  17 F= -.14659636E+04 E0= -.14659636E+04  d E =-.146596E+04  mag=     2.0000
  18 F= -.14659656E+04 E0= -.14659656E+04  d E =-.146597E+04  mag=     2.0000
   1 F= -.14659670E+04 E0= -.14659670E+04  d E =-.456251E-18  mag=     2.0000
   1 F= -.14658983E+04 E0= -.14658983E+04  d E =-.754808E-20  mag=     2.0000
   1 F= -.14659677E+04 E0= -.14659677E+04  d E =-.461168E-16  mag=     2.0000

       N       E                     dE             d eps       ncg     rms          rms(c)
...
DAV:  11    -0.146597516724E+04    0.42893E-02   -0.22634E-02  1744   0.380E-01    0.270E-01
DAV:  12    -0.146596947702E+04    0.56902E-02   -0.57058E-03  1976   0.506E-01    0.137E-01
DAV:  13    -0.146596721790E+04    0.22591E-02   -0.11298E-02  1936   0.452E-01    0.195E-01
DAV:  14    -0.146596782883E+04   -0.61093E-03   -0.11494E-02  1408   0.215E-01    0.230E-01
DAV:  15    -0.146596779693E+04    0.31900E-04   -0.18232E-03  1568   0.970E-02    0.165E-01
DAV:  16    -0.146596772248E+04    0.74454E-04   -0.12657E-04   768   0.365E-02
   1 F= -.14659677E+04 E0= -.14659677E+04  d E =-.461168E-16  mag=     2.0000

  free  energy   TOTEN  =     -1465.96772248 eV
  energy  without entropy=    -1465.96772248  energy(sigma->0) =    -1465.96772248
```

It has 2 holes more than the nominal charges would give. It started from the neutral state's atoms. In 22 steps F fell by 0.54 eV, E0 ended at −1465.9677 eV, and the largest force ended at 0.029 eV/Å. The cell's moment was held at 2.00 μB. The relaxation and the second sampling of k took 151 min of wall time on 16 CPU cores.

Its atoms are S 1, Cl 2 to 66, Zn 67 to 72, Dy 73 to 78 and Bi 79 to 90. These are the relaxed atoms nearest to the defect, and any others that moved far or hold much spin, with the moments that VASP found in their spheres.

| Atom | From the defect (Å) | Offset x, y, z (Å) | Moved (Å) | Moment (μB) |
|---|---|---|---|---|
| S1 (the defect's) | 0.00 | 0.00 0.00 0.00 | 0.76 | 0.96 |
| Bi89 | 2.67 | 1.26 0.96 −2.15 | 0.36 | −0.03 |
| Cl58 | 2.87 | 0.17 −1.58 −2.39 | 0.13 | 0.16 |
| Cl61 | 2.97 | −2.88 −0.45 −0.57 | 0.10 | 0.10 |
| Cl28 | 3.13 | 3.05 −0.36 −0.60 | 0.28 | 0.10 |
| Cl56 | 3.44 | 0.17 0.51 3.40 | 0.30 | 0.03 |
| Bi88 | 3.45 | 2.34 −0.90 2.37 | 0.11 | 0.00 |
| Cl60 | 3.45 | −1.63 −2.14 2.15 | 0.05 | 0.00 |
| Cl47 | 3.52 | −1.06 2.38 −2.38 | 0.15 | 0.00 |
| Cl8 | 3.60 | 1.63 −3.16 0.60 | 0.03 | 0.01 |
| Cl50 | 3.75 | 2.00 3.10 −0.65 | 0.18 | 0.01 |
| Bi87 | 3.94 | 1.08 2.89 2.45 | 0.15 | 0.00 |
| Cl16 | 3.96 | −2.90 1.62 2.16 | 0.01 | 0.00 |
| Cl49 | 4.34 | 3.41 1.63 2.13 | 0.04 | 0.00 |

VASP's levels round the last filled one were these, in eV.

```
 spin component 1
 k-point     1 :       0.2300   -0.2720   -0.4580
  band No.  band energies     occupation
    319       0.2265      1.00000
    320       0.2762      1.00000
    321       0.2966      1.00000
    322       0.3073      1.00000
    323       0.3637      1.00000
    324       0.4013      1.00000
    325       4.1987      0.00000
    326       4.2899      0.00000
    327       4.3453      0.00000
    328       4.4091      0.00000
    329       4.4819      0.00000
    330       4.5172      0.00000
 spin component 2
 k-point     1 :       0.2300   -0.2720   -0.4580
  band No.  band energies     occupation
    317       0.2324      1.00000
    318       0.2622      1.00000
    319       0.2855      1.00000
    320       0.3083      1.00000
    321       0.3601      1.00000
    322       0.4005      1.00000
    323       1.8069      0.00000
    324       1.9138      0.00000
    325       4.2127      0.00000
    326       4.3109      0.00000
    327       4.3589      0.00000
    328       4.4182      0.00000
```

The mean potential at the atoms differs from the perfect cell's so that −0.003 eV is added to each, and the perfect cell's highest filled level, 0.334 eV, is taken away. The shares are from VASP's projections on the atoms.

| Spin | Band | Level (eV) | Filling | Atoms spanned | Largest shares |
|---|---|---|---|---|---|
| up | 324 | 0.06 | 1.00 | 13.9 | Cl11 17%, Cl48 11%, Cl22 9% |
| up | 325 | 3.86 | 0.00 | 11.9 | Bi79 16%, Bi89 14%, Bi87 13% |
| down | 322 | 0.06 | 1.00 | 13.4 | Cl11 17%, Cl48 11%, Cl22 10% |
| down | 323 | 1.47 | 0.00 | 2.6 | S1 60%, Cl61 11%, Cl28 8% |
| down | 324 | 1.58 | 0.00 | 2.1 | S1 66%, Cl58 16%, Cl28 6% |

VASP's potentials at the atoms were these, in eV.

```
       1 -93.4558       2 -96.4028       3 -96.7364       4 -95.8927       5 -96.2409
       6 -96.2828       7 -96.6491       8 -96.0203       9 -96.2935      10 -96.5942
      11 -96.0541      12 -96.7316      13 -96.6960      14 -96.2815      15 -96.2675
      16 -96.5701      17 -96.5457      18 -96.2533      19 -96.3051      20 -96.6902
      21 -96.7271      22 -96.1090      23 -96.2021      24 -96.2633      25 -96.5059
      26 -96.8327      27 -96.5625      28 -96.5629      29 -96.3057      30 -96.6883
      31 -96.7449      32 -96.7132      33 -96.7726      34 -96.7816      35 -96.5058
      36 -96.6915      37 -96.0151      38 -96.5299      39 -96.4526      40 -96.9464
      41 -95.9233      42 -96.4636      43 -96.6558      44 -96.1795      45 -96.8802
      46 -96.7468      47 -96.4848      48 -96.1600      49 -96.6613      50 -96.8705
      51 -96.5134      52 -96.4285      53 -96.8507      54 -96.7619      55 -96.2274
      56 -96.4668      57 -96.0928      58 -96.9127      59 -96.7990      60 -96.3383
      61 -96.5203      62 -96.4059      63 -96.6211      64 -96.9203      65 -96.8761
      66 -96.6466      67 -42.2124      68 -42.3474      69 -42.2502      70 -42.3317
      71 -42.3640      72 -42.3637      73 -40.6722      74 -40.6575      75 -40.6583
      76 -40.8243      77 -40.8150      78 -40.5170      79 -70.9906      80 -70.2843
      81 -70.7235      82 -70.6987      83 -70.7269      84 -70.6972      85 -70.9040
      86 -70.3786      87 -70.8568      88 -70.8200      89 -70.7989      90 -70.8457
```

The point-charge model gives +0.110 eV for the images. Beyond 5.76 Å the 58 far atoms' potentials differ from the model's by +0.028 V, with a scatter of 0.076 V. So E_corr = 0.110 − (+1)(0.028) = +0.083 eV.

E_defect − E_perfect = −1465.9677 − (−1465.5272) = −0.440 eV.

With the second sampling of k the same atoms gave this.

```
   1 F= -.14659518E+04 E0= -.14659518E+04  d E =-.728418E-32  mag=     1.9999
```

There the difference is −1465.9518 − (−1465.5126) = −0.439 eV. The error bar is √(0.001² + 0.076² + 0.001²), which is rounded to 0.08 eV.

Against the pure elements, with E_F = 0, E_f = −0.440 + (0.083) + (−5.949) − (−7.876) + (+1)(−0.104) = 1.47 ± 0.08 eV. It becomes 1.47 + (0.02) − (0.00) = 1.48 eV when Cl-rich and 1.47 + (−1.37) − (−0.91) = 1.00 eV when Cl-poor. The first start shown for this charge has a formation energy lower by 0.431 eV, and that one counts.

##### Charge 0

VASP printed this energy after each step of the relaxation, in eV, and then these last iterations.

```
   1 F= -.14647391E+04 E0= -.14647391E+04  d E =-.128265E-26  mag=     1.0000
   1 F= -.14649186E+04 E0= -.14649186E+04  d E =-.146492E+04  mag=     1.0035
   2 F= -.14649564E+04 E0= -.14649564E+04  d E =-.146496E+04  mag=     1.0020
   3 F= -.14649759E+04 E0= -.14649759E+04  d E =-.146498E+04  mag=     0.9989
   4 F= -.14649876E+04 E0= -.14649876E+04  d E =-.146499E+04  mag=     1.0007
   5 F= -.14649925E+04 E0= -.14649925E+04  d E =-.146499E+04  mag=     1.0003
   6 F= -.14649953E+04 E0= -.14649953E+04  d E =-.146500E+04  mag=     1.0013
   7 F= -.14649960E+04 E0= -.14649960E+04  d E =-.146500E+04  mag=     0.9981
   8 F= -.14649977E+04 E0= -.14649977E+04  d E =-.146500E+04  mag=     1.0002
   1 F= -.14649982E+04 E0= -.14649982E+04  d E =-.578235E-26  mag=     1.0000

       N       E                     dE             d eps       ncg     rms          rms(c)
...
DAV:   2    -0.146502333377E+04    0.62775E-01   -0.22400E-01  1360   0.103E+00    0.111E+00
DAV:   3    -0.146499747299E+04    0.25861E-01   -0.11808E-01  1592   0.649E-01    0.350E-01
DAV:   4    -0.146499859702E+04   -0.11240E-02   -0.36688E-02  1856   0.470E-01    0.428E-01
DAV:   5    -0.146499860523E+04   -0.82104E-05   -0.28434E-03  1528   0.140E-01    0.276E-01
DAV:   6    -0.146499832294E+04    0.28229E-03   -0.36342E-04   800   0.837E-02    0.178E-01
DAV:   7    -0.146499817391E+04    0.14903E-03   -0.15470E-03  1288   0.796E-02
   1 F= -.14649982E+04 E0= -.14649982E+04  d E =-.578235E-26  mag=     1.0000

  free  energy   TOTEN  =     -1464.99817391 eV
  energy  without entropy=    -1464.99817391  energy(sigma->0) =    -1464.99817391
```

It has 1 hole more than the nominal charges would give. It started from PET-OMat's structure, with the bonds round one or two ions bent to hold the extra charge, slightly shaken. In 10 steps F fell by 0.26 eV, E0 ended at −1464.9982 eV, and the largest force ended at 0.023 eV/Å. The cell's moment is 1.00 μB. The relaxation and the second sampling of k took 43 min of wall time on 16 CPU cores.

Its atoms are S 1, Cl 2 to 66, Zn 67 to 72, Dy 73 to 78 and Bi 79 to 90. These are the relaxed atoms nearest to the defect, and any others that moved far or hold much spin, with the moments that VASP found in their spheres.

| Atom | From the defect (Å) | Offset x, y, z (Å) | Moved (Å) | Moment (μB) |
|---|---|---|---|---|
| S1 (the defect's) | 0.00 | 0.00 0.00 0.00 | 0.12 | 0.49 |
| Bi89 | 2.61 | 0.93 0.44 −2.40 | 0.18 | −0.01 |
| Bi87 | 2.96 | 0.63 2.23 1.84 | 0.13 | −0.01 |
| Bi88 | 3.06 | 1.89 −1.42 1.94 | 0.13 | 0.00 |
| Cl28 | 3.12 | 2.81 −0.88 −1.03 | 0.18 | 0.10 |
| Cl56 | 3.26 | −0.12 0.04 3.26 | 0.04 | 0.00 |
| Cl50 | 3.49 | 1.77 2.78 −1.13 | 0.07 | 0.00 |
| Cl61 | 3.52 | −3.24 −0.94 −1.02 | 0.08 | 0.02 |
| Cl58 | 3.55 | −0.09 −2.03 −2.91 | 0.09 | 0.00 |
| Cl47 | 3.61 | −1.39 1.87 −2.75 | 0.09 | 0.01 |
| Cl49 | 3.65 | 3.02 1.12 1.70 | 0.04 | 0.01 |
| Cl60 | 3.66 | −1.97 −2.60 1.67 | 0.02 | 0.00 |
| Cl16 | 3.82 | −3.22 1.13 1.70 | 0.02 | 0.01 |
| Cl8 | 3.86 | 1.28 −3.64 0.18 | 0.06 | 0.00 |

VASP's levels round the last filled one were these, in eV.

```
 spin component 1
 k-point     1 :       0.2300   -0.2720   -0.4580
  band No.  band energies     occupation
    319       0.2442      1.00000
    320       0.2554      1.00000
    321       0.2786      1.00000
    322       0.3254      1.00000
    323       0.3551      1.00000
    324       0.4577      1.00000
    325       4.2182      0.00000
    326       4.3159      0.00000
    327       4.3707      0.00000
    328       4.4151      0.00000
    329       4.4631      0.00000
    330       4.5250      0.00000
 spin component 2
 k-point     1 :       0.2300   -0.2720   -0.4580
  band No.  band energies     occupation
    318       0.2446      1.00000
    319       0.2680      1.00000
    320       0.2869      1.00000
    321       0.3343      1.00000
    322       0.3698      1.00000
    323       0.6190      1.00000
    324       1.7077      0.00000
    325       4.2258      0.00000
    326       4.3315      0.00000
    327       4.3722      0.00000
    328       4.4172      0.00000
    329       4.4681      0.00000
```

The mean potential at the atoms differs from the perfect cell's so that −0.011 eV is added to each, and the perfect cell's highest filled level, 0.334 eV, is taken away. The shares are from VASP's projections on the atoms.

| Spin | Band | Level (eV) | Filling | Atoms spanned | Largest shares |
|---|---|---|---|---|---|
| up | 324 | 0.11 | 1.00 | 5.3 | S1 41%, Cl38 8%, Bi87 7% |
| up | 325 | 3.87 | 0.00 | 17.5 | Bi85 14%, Bi81 9%, Bi82 8% |
| down | 323 | 0.27 | 1.00 | 3.8 | S1 50%, Bi87 7%, Cl38 7% |
| down | 324 | 1.36 | 0.00 | 2.4 | S1 62%, Cl28 15%, Bi88 5% |

E_defect − E_perfect = −1464.9982 − (−1465.5272) = 0.529 eV.

With the second sampling of k the same atoms gave this.

```
   1 F= -.14649819E+04 E0= -.14649819E+04  d E =-.211542E-26  mag=     1.0000
```

There the difference is −1464.9819 − (−1465.5126) = 0.531 eV. The error bar is √(0.002² + 0.001²), which is rounded to 0.01 eV.

Against the pure elements, with E_F = 0, E_f = 0.529 + (−5.949) − (−7.876) = 2.46 ± 0.01 eV. It becomes 2.46 + (0.02) − (0.00) = 2.47 eV when Cl-rich and 2.46 + (−1.37) − (−0.91) = 1.99 eV when Cl-poor.

##### Charge −1

VASP printed this energy after each step of the relaxation, in eV, and then these last iterations.

```
   1 F= -.14632154E+04 E0= -.14632154E+04  d E =-.214991E-12
   1 F= -.14637475E+04 E0= -.14637475E+04  d E =-.146375E+04
   2 F= -.14639013E+04 E0= -.14639013E+04  d E =-.146390E+04
   3 F= -.14639324E+04 E0= -.14639324E+04  d E =-.146393E+04
   4 F= -.14639438E+04 E0= -.14639438E+04  d E =-.146394E+04
   5 F= -.14639497E+04 E0= -.14639497E+04  d E =-.146395E+04
   6 F= -.14639517E+04 E0= -.14639517E+04  d E =-.146395E+04
   7 F= -.14639525E+04 E0= -.14639525E+04  d E =-.146395E+04
   1 F= -.14639530E+04 E0= -.14639530E+04  d E =-.130018E-29

       N       E                     dE             d eps       ncg     rms          rms(c)
...
DAV:   3    -0.146395288797E+04    0.29272E-01   -0.99349E-02   776   0.709E-01    0.535E-01
DAV:   4    -0.146395310176E+04   -0.21379E-03   -0.64157E-02   912   0.641E-01    0.393E-01
DAV:   5    -0.146395366321E+04   -0.56145E-03   -0.10687E-02   824   0.235E-01    0.345E-01
DAV:   6    -0.146395321231E+04    0.45090E-03   -0.10204E-03   616   0.109E-01    0.201E-01
DAV:   7    -0.146395300354E+04    0.20876E-03   -0.17050E-03   664   0.890E-02    0.993E-02
DAV:   8    -0.146395295246E+04    0.51082E-04   -0.28896E-04   384   0.901E-02
   1 F= -.14639530E+04 E0= -.14639530E+04  d E =-.130018E-29

  free  energy   TOTEN  =     -1463.95295246 eV
  energy  without entropy=    -1463.95295246  energy(sigma->0) =    -1463.95295246
```

At this charge every ion could keep its nominal one. It started from the perfect crystal's positions, slightly shaken. In 9 steps F fell by 0.74 eV, E0 ended at −1463.9530 eV, and the largest force ended at 0.028 eV/Å. Its electrons are even in number, and this run had no unpaired spins. The relaxation and the second sampling of k took 16 min of wall time on 16 CPU cores.

Its atoms are S 1, Cl 2 to 66, Zn 67 to 72, Dy 73 to 78 and Bi 79 to 90. These are the relaxed atoms nearest to the defect, and any others that moved far.

| Atom | From the defect (Å) | Offset x, y, z (Å) | Moved (Å) |
|---|---|---|---|
| S1 (the defect's) | 0.00 | 0.00 0.00 0.00 | 0.14 |
| Bi89 | 2.53 | 1.07 0.34 −2.27 | 0.19 |
| Bi87 | 2.76 | 0.70 2.14 1.61 | 0.22 |
| Bi88 | 2.80 | 1.92 −1.37 1.50 | 0.20 |
| Cl56 | 3.13 | 0.04 0.00 3.13 | 0.06 |
| Cl28 | 3.51 | 3.13 −1.03 −1.22 | 0.07 |
| Cl61 | 3.55 | −3.19 −1.01 −1.20 | 0.01 |
| Cl50 | 3.59 | 1.88 2.80 −1.23 | 0.07 |
| Cl60 | 3.59 | −1.89 −2.65 1.52 | 0.04 |
| Cl47 | 3.62 | −1.24 1.79 −2.89 | 0.04 |
| Cl58 | 3.63 | 0.03 −2.07 −2.98 | 0.04 |
| Cl49 | 3.67 | 3.15 1.12 1.53 | 0.01 |
| Cl16 | 3.68 | −3.16 1.09 1.54 | 0.02 |
| Cl8 | 3.93 | 1.39 −3.68 −0.04 | 0.03 |

VASP's levels round the last filled one were these, in eV.

```
 k-point     1 :       0.2300   -0.2720   -0.4580
  band No.  band energies     occupation
    319       0.3664      2.00000
    320       0.3947      2.00000
    321       0.4500      2.00000
    322       0.5539      2.00000
    323       0.7098      2.00000
    324       0.7791      2.00000
    325       4.1341      0.00000
    326       4.2846      0.00000
    327       4.3308      0.00000
    328       4.3732      0.00000
    329       4.4342      0.00000
    330       4.4962      0.00000
```

The mean potential at the atoms differs from the perfect cell's so that −0.022 eV is added to each, and the perfect cell's highest filled level, 0.334 eV, is taken away. The shares are from VASP's projections on the atoms.

| Band | Level (eV) | Filling | Atoms spanned | Largest shares |
|---|---|---|---|---|
| 322 | 0.20 | 1.00 | 9.2 | Cl56 21%, S1 17%, Bi89 15% |
| 323 | 0.35 | 1.00 | 4.7 | S1 44%, Bi87 8%, Cl38 7% |
| 324 | 0.42 | 1.00 | 4.8 | S1 42%, Bi88 9%, Cl27 8% |
| 325 | 3.78 | 0.00 | 10.5 | Bi85 22%, Bi83 13%, Bi81 11% |

VASP's potentials at the atoms were these, in eV.

```
       1 -91.5709       2 -96.6176       3 -96.6156       4 -96.1171       5 -96.3970
       6 -96.4989       7 -96.8476       8 -96.0290       9 -96.4531      10 -96.7267
      11 -96.2802      12 -96.9030      13 -96.7932      14 -96.3221      15 -96.1703
      16 -96.7516      17 -96.6976      18 -96.3935      19 -96.4896      20 -96.8572
      21 -96.9020      22 -96.3427      23 -96.3441      24 -95.8878      25 -96.6885
      26 -96.9169      27 -95.9830      28 -96.4096      29 -96.5297      30 -96.8857
      31 -96.5678      32 -96.9208      33 -96.9535      34 -96.3435      35 -96.4155
      36 -96.8407      37 -95.8612      38 -95.8597      39 -96.2758      40 -96.2435
      41 -96.1232      42 -96.2900      43 -96.5624      44 -96.0060      45 -96.5465
      46 -96.8194      47 -96.2288      48 -96.3726      49 -96.5347      50 -96.5931
      51 -95.6693      52 -96.3158      53 -96.6174      54 -96.8222      55 -96.1170
      56 -96.1780      57 -96.2938      58 -96.5039      59 -96.8646      60 -96.5226
      61 -96.5228      62 -96.3461      63 -96.8137      64 -96.8140      65 -96.6904
      66 -96.7983      67 -42.3961      68 -42.5377      69 -42.4453      70 -42.3007
      71 -42.4313      72 -42.3572      73 -40.8500      74 -40.8126      75 -40.4068
      76 -40.5405      77 -40.6440      78 -40.7278      79 -70.9102      80 -70.5413
      81 -70.9165      82 -70.9193      83 -70.8680      84 -70.9368      85 -71.1008
      86 -70.3325      87 -70.4967      88 -70.4955      89 -70.2425      90 -70.6080
```

The point-charge model gives +0.110 eV for the images. Beyond 5.76 Å the 59 far atoms' potentials differ from the model's by −0.030 V, with a scatter of 0.094 V. So E_corr = 0.110 − (−1)(−0.030) = +0.081 eV.

E_defect − E_perfect = −1463.9530 − (−1465.5272) = 1.574 eV.

With the second sampling of k the same atoms gave this.

```
   1 F= -.14639378E+04 E0= -.14639378E+04  d E =-.157818E-29
```

There the difference is −1463.9378 − (−1465.5126) = 1.575 eV. The error bar is √(0.001² + 0.094² + 0.001²), which is rounded to 0.10 eV.

Against the pure elements, with E_F = 0, E_f = 1.574 + (0.081) + (−5.949) − (−7.876) + (−1)(−0.104) = 3.69 ± 0.10 eV. It becomes 3.69 + (0.02) − (0.00) = 3.70 eV when Cl-rich and 3.69 + (−1.37) − (−0.91) = 3.22 eV when Cl-poor.

##### Its transition levels

Its lowest states cross where E_F = (3.69 − (1.03))/2 = 1.33 eV, from +1 to −1.

#### The Cd-on-Dy substitute, on site Dy2

##### Charge +1, started with one Bi oxidised by two

VASP printed this energy after each step of the relaxation, in eV, and then these last iterations.

```
   1 F= -.14445055E+04 E0= -.14445054E+04  d E =-.230013E-03
   1 F= -.14457983E+04 E0= -.14457983E+04  d E =-.144580E+04
   2 F= -.14460968E+04 E0= -.14460967E+04  d E =-.144610E+04
   3 F= -.14461472E+04 E0= -.14461471E+04  d E =-.144615E+04
   4 F= -.14461893E+04 E0= -.14461892E+04  d E =-.144619E+04
   5 F= -.14462113E+04 E0= -.14462112E+04  d E =-.144621E+04
   6 F= -.14462546E+04 E0= -.14462546E+04  d E =-.144625E+04
   7 F= -.14464201E+04 E0= -.14464201E+04  d E =-.144642E+04
   8 F= -.14463188E+04 E0= -.14463188E+04  d E =-.144632E+04
   9 F= -.14465263E+04 E0= -.14465263E+04  d E =-.144653E+04
  10 F= -.14465159E+04 E0= -.14465159E+04  d E =-.144652E+04
  11 F= -.14466521E+04 E0= -.14466521E+04  d E =-.144665E+04
  12 F= -.14466985E+04 E0= -.14466985E+04  d E =-.144670E+04
  13 F= -.14467904E+04 E0= -.14467904E+04  d E =-.144679E+04
  14 F= -.14468274E+04 E0= -.14468274E+04  d E =-.144683E+04
  15 F= -.14468688E+04 E0= -.14468688E+04  d E =-.144687E+04
  16 F= -.14469137E+04 E0= -.14469137E+04  d E =-.144691E+04
  17 F= -.14469290E+04 E0= -.14469290E+04  d E =-.144693E+04
  18 F= -.14469595E+04 E0= -.14469595E+04  d E =-.144696E+04
  19 F= -.14469714E+04 E0= -.14469714E+04  d E =-.144697E+04
  20 F= -.14469897E+04 E0= -.14469897E+04  d E =-.144699E+04
  21 F= -.14470051E+04 E0= -.14470051E+04  d E =-.144701E+04
  22 F= -.14470088E+04 E0= -.14470088E+04  d E =-.144701E+04
  23 F= -.14470205E+04 E0= -.14470205E+04  d E =-.144702E+04
  24 F= -.14470287E+04 E0= -.14470287E+04  d E =-.144703E+04
  25 F= -.14470365E+04 E0= -.14470365E+04  d E =-.144704E+04
  26 F= -.14470405E+04 E0= -.14470405E+04  d E =-.144704E+04
  27 F= -.14470431E+04 E0= -.14470431E+04  d E =-.144704E+04
  28 F= -.14470404E+04 E0= -.14470404E+04  d E =-.144704E+04
  29 F= -.14470477E+04 E0= -.14470477E+04  d E =-.144705E+04
  30 F= -.14469680E+04 E0= -.14469680E+04  d E =-.144697E+04
  31 F= -.14470546E+04 E0= -.14470546E+04  d E =-.144705E+04
  32 F= -.14470601E+04 E0= -.14470601E+04  d E =-.144706E+04
  33 F= -.14470685E+04 E0= -.14470685E+04  d E =-.144707E+04
  34 F= -.14470187E+04 E0= -.14470187E+04  d E =-.144702E+04
  35 F= -.14470741E+04 E0= -.14470741E+04  d E =-.144707E+04
  36 F= -.14470773E+04 E0= -.14470773E+04  d E =-.144708E+04
  37 F= -.14470840E+04 E0= -.14470840E+04  d E =-.144708E+04
  38 F= -.14470890E+04 E0= -.14470890E+04  d E =-.144709E+04
  39 F= -.14470898E+04 E0= -.14470898E+04  d E =-.144709E+04
  40 F= -.14470941E+04 E0= -.14470941E+04  d E =-.144709E+04
  41 F= -.14470976E+04 E0= -.14470976E+04  d E =-.144710E+04
  42 F= -.14470991E+04 E0= -.14470991E+04  d E =-.144710E+04
  43 F= -.14471000E+04 E0= -.14471000E+04  d E =-.144710E+04
  44 F= -.14469791E+04 E0= -.14469791E+04  d E =-.144698E+04
  45 F= -.14471003E+04 E0= -.14471003E+04  d E =-.144710E+04
  46 F= -.14471004E+04 E0= -.14471004E+04  d E =-.144710E+04
  47 F= -.14470985E+04 E0= -.14470985E+04  d E =-.144710E+04
  48 F= -.14471020E+04 E0= -.14471020E+04  d E =-.144710E+04
   1 F= -.14471023E+04 E0= -.14471023E+04  d E =-.597480E-32

       N       E                     dE             d eps       ncg     rms          rms(c)
DAV:   1    -0.144710234397E+04   -0.14471E+04   -0.10377E-05   356   0.528E-03    0.675E-03
DAV:   2    -0.144710234423E+04   -0.25344E-06   -0.29076E-06   352   0.425E-03    0.327E-03
DAV:   3    -0.144710234434E+04   -0.11618E-06   -0.11537E-06   352   0.230E-03
   1 F= -.14471023E+04 E0= -.14471023E+04  d E =-.597480E-32

  free  energy   TOTEN  =     -1447.10234434 eV
  energy  without entropy=    -1447.10234434  energy(sigma->0) =    -1447.10234434
```

It has 2 holes more than the nominal charges would give. It started from the atoms of charge 0, with that cation's neighbours drawn in. In 50 steps F fell by 2.60 eV, E0 ended at −1447.1023 eV, and the largest force ended at 0.049 eV/Å. Its electrons are even in number, and this run had no unpaired spins. The relaxation and the second sampling of k took 97 min of wall time on 16 CPU cores.

Its atoms are Cl 1 to 66, Zn 67 to 72, Cd 73, Dy 74 to 78 and Bi 79 to 90. These are the relaxed atoms nearest to the defect, and any others that moved far.

| Atom | From the defect (Å) | Offset x, y, z (Å) | Moved (Å) |
|---|---|---|---|
| Cd73 (the defect's) | 0.00 | 0.00 0.00 0.00 | 0.50 |
| Cl46 | 2.52 | −1.02 −2.27 −0.40 | 0.31 |
| Cl2 | 2.53 | −1.59 1.60 −1.14 | 0.77 |
| Cl51 | 2.65 | −0.89 0.04 2.49 | 0.16 |
| Cl52 | 2.75 | 1.73 −0.80 −1.98 | 0.32 |
| Cl49 | 2.79 | 2.19 −1.14 1.29 | 0.13 |
| Cl41 | 2.80 | 1.86 2.08 0.30 | 2.53 |
| Cl38 | 3.21 | 0.26 2.90 1.36 | 0.75 |
| Bi89 | 3.61 | 1.48 −3.29 0.03 | 0.15 |
| Zn72 | 4.16 | 0.66 −1.50 −3.83 | 0.15 |
| Cl53 | 4.24 | −1.47 −0.77 −3.90 | 0.10 |
| Cl16 | 4.29 | −3.98 −1.06 1.21 | 0.07 |
| Bi79 | 4.43 | −0.77 4.19 −1.20 | 0.59 |
| Cl62 | 4.54 | 0.43 −3.88 2.32 | 0.14 |
| Cl35 | 4.59 | 4.32 1.30 −0.84 | 0.32 |
| Dy77 | 4.73 | −0.33 2.10 4.22 | 0.36 |
| Cl42 | 5.57 | −1.58 3.84 −3.72 | 0.46 |
| Cl57 | 5.83 | −3.14 4.86 −0.70 | 0.33 |
| Cl30 | 5.86 | 3.46 −4.16 −2.26 | 0.42 |
| Zn70 | 6.73 | 2.24 −4.81 −4.14 | 0.37 |

These pairs are much closer than any of their kind in the perfect crystal: Cl–Cl at 2.09 Å and Cl–Cl at 2.59 Å.

VASP's levels round the last filled one were these, in eV.

```
 k-point     1 :       0.2300   -0.2720   -0.4580
  band No.  band energies     occupation
    320       0.2031      2.00000
    321       0.2339      2.00000
    322       0.2485      2.00000
    323       0.2796      2.00000
    324       0.3387      2.00000
    325       0.3686      2.00000
    326       3.0578      0.00000
    327       3.9725      0.00000
    328       4.1669      0.00000
    329       4.2987      0.00000
    330       4.3321      0.00000
    331       4.4152      0.00000
```

The mean potential at the atoms differs from the perfect cell's so that +0.065 eV is added to each, and the perfect cell's highest filled level, 0.334 eV, is taken away. The shares are from VASP's projections on the atoms.

| Band | Level (eV) | Filling | Atoms spanned | Largest shares |
|---|---|---|---|---|
| 325 | 0.10 | 1.00 | 16.9 | Cl10 15%, Cl47 8%, Cl40 7% |
| 326 | 2.79 | 0.00 | 2.9 | Cl38 42%, Cl41 39%, Cl7 12% |
| 327 | 3.70 | 0.00 | 3.2 | Bi79 53%, Cl57 16%, Bi85 7% |

VASP's potentials at the atoms were these, in eV.

```
       1 -96.4379       2 -96.5773       3 -95.9065       4 -96.2765       5 -96.3399
       6 -96.7101       7 -96.6098       8 -96.3401       9 -96.6098      10 -96.0872
      11 -96.7569      12 -96.6723      13 -96.1948      14 -96.3449      15 -96.6094
      16 -96.5514      17 -96.2475      18 -96.3008      19 -96.7036      20 -96.7420
      21 -96.1573      22 -96.2327      23 -96.2079      24 -96.5403      25 -96.8738
      26 -96.4066      27 -96.3789      28 -96.3510      29 -96.7673      30 -96.9488
      31 -96.7240      32 -96.7674      33 -96.8757      34 -96.5825      35 -96.8133
      36 -96.0309      37 -96.5064      38 -98.6282      39 -96.7410      40 -95.9419
      41 -98.1900      42 -97.0060      43 -96.2569      44 -96.9610      45 -96.6805
      46 -96.3188      47 -96.1728      48 -96.8264      49 -96.7915      50 -96.5884
      51 -96.4533      52 -96.5761      53 -96.6552      54 -96.2862      55 -96.4332
      56 -96.1367      57 -97.2285      58 -96.8351      59 -96.3829      60 -96.3190
      61 -96.6375      62 -96.7665      63 -96.7645      64 -96.8384      65 -96.8774
      66 -96.6228      67 -42.2691      68 -42.3361      69 -42.2684      70 -42.4050
      71 -42.3633      72 -42.2097      73 -44.7707      74 -40.6864      75 -40.6328
      76 -40.7215      77 -40.8653      78 -40.5085      79 -71.2387      80 -70.3090
      81 -70.7644      82 -70.7443      83 -70.7181      84 -70.7683      85 -70.9643
      86 -70.4153      87 -70.9670      88 -70.8566      89 -70.7842      90 -70.8620
```

The point-charge model gives +0.110 eV for the images. Beyond 5.76 Å the 67 far atoms' potentials differ from the model's by +0.058 V, with a scatter of 0.093 V. So E_corr = 0.110 − (+1)(0.058) = +0.053 eV.

E_defect − E_perfect = −1447.1023 − (−1465.5272) = 18.425 eV.

With the second sampling of k the same atoms gave this.

```
   1 F= -.14470897E+04 E0= -.14470897E+04  d E =-.103776E-16
```

There the difference is −1447.0896 − (−1465.5126) = 18.423 eV. The error bar is √(0.002² + 0.093² + 0.006²), which is rounded to 0.10 eV.

Against the pure elements, with E_F = 0, E_f = 18.425 + (0.053) + (−31.730) − (−19.721) + (+1)(−0.104) = 6.36 ± 0.10 eV. It becomes 6.36 + (−10.13) − (−3.83) = 0.06 eV when Cl-rich and 6.36 + (−5.96) − (−1.05) = 1.45 eV when Cl-poor.

##### Charge +1, another start, with two parallel spins

VASP printed this energy after each step of the relaxation, in eV, and then these last iterations.

```
   1 F= -.14463961E+04 E0= -.14463917E+04  d E =-.877884E-02  mag=     2.0000
   1 F= -.14464187E+04 E0= -.14464145E+04  d E =-.144642E+04  mag=     2.0000
   2 F= -.14464257E+04 E0= -.14464221E+04  d E =-.144643E+04  mag=     2.0000
   3 F= -.14464324E+04 E0= -.14464295E+04  d E =-.144643E+04  mag=     2.0000
   4 F= -.14464396E+04 E0= -.14464375E+04  d E =-.144644E+04  mag=     2.0000
   5 F= -.14464433E+04 E0= -.14464417E+04  d E =-.144644E+04  mag=     2.0000
   6 F= -.14464459E+04 E0= -.14464443E+04  d E =-.144645E+04  mag=     2.0000
   7 F= -.14464474E+04 E0= -.14464461E+04  d E =-.144645E+04  mag=     2.0000
   1 F= -.14464484E+04 E0= -.14464475E+04  d E =-.174177E-02  mag=     2.0000

       N       E                     dE             d eps       ncg     rms          rms(c)
...
DAV:   6    -0.144645377310E+04   -0.56240E-03   -0.52924E-02  1696   0.359E-01    0.819E-01
DAV:   7    -0.144644969683E+04    0.40763E-02   -0.36538E-02  1744   0.222E-01    0.355E-01
DAV:   8    -0.144644876457E+04    0.93225E-03   -0.69554E-03  1424   0.206E-01    0.137E-01
DAV:   9    -0.144644851660E+04    0.24798E-03   -0.28327E-03  1680   0.132E-01    0.157E-01
DAV:  10    -0.144644841734E+04    0.99255E-04   -0.23428E-03  1440   0.957E-02    0.909E-02
DAV:  11    -0.144644841442E+04    0.29182E-05   -0.32279E-04   856   0.645E-02
   1 F= -.14464484E+04 E0= -.14464475E+04  d E =-.174177E-02  mag=     2.0000

  free  energy   TOTEN  =     -1446.44841442 eV
  energy  without entropy=    -1446.44667265  energy(sigma->0) =    -1446.44754354
```

It started from the neutral state's atoms. In 9 steps F fell by 0.05 eV, E0 ended at −1446.4475 eV, and the largest force ended at 0.038 eV/Å. The cell's moment was held at 2.00 μB. The relaxation and the second sampling of k took 36 min of wall time on 16 CPU cores.

Its atoms are Cl 1 to 66, Zn 67 to 72, Cd 73, Dy 74 to 78 and Bi 79 to 90. These are the relaxed atoms nearest to the defect, and any others that moved far or hold much spin, with the moments that VASP found in their spheres.

| Atom | From the defect (Å) | Offset x, y, z (Å) | Moved (Å) | Moment (μB) |
|---|---|---|---|---|
| Cd73 (the defect's) | 0.00 | 0.00 0.00 0.00 | 0.38 | 0.00 |
| Cl46 | 2.57 | −0.88 −2.36 −0.51 | 0.13 | 0.07 |
| Cl41 | 2.62 | 0.83 1.61 −1.89 | 0.37 | 0.02 |
| Cl49 | 2.67 | 2.09 −1.20 1.16 | 0.12 | 0.05 |
| Cl51 | 2.69 | −0.95 −0.24 2.51 | 0.20 | 0.00 |
| Cl2 | 2.70 | −2.32 1.21 −0.66 | 0.21 | 0.00 |
| Cl38 | 2.88 | 0.46 2.53 1.31 | 0.46 | 0.38 |
| Cl52 | 3.40 | 2.06 −1.65 −2.14 | 0.44 | 0.08 |
| Bi79 | 3.74 | −1.03 3.40 −1.18 | 0.36 | 0.00 |
| Bi89 | 3.87 | 1.49 −3.57 −0.02 | 0.10 | 0.04 |
| Cl53 | 4.26 | −1.40 −1.11 −3.87 | 0.10 | 0.00 |
| Cl7 | 4.31 | −1.95 3.07 2.31 | 0.23 | 0.40 |
| Cl35 | 4.38 | 4.16 1.22 −0.63 | 0.02 | 0.00 |
| Zn72 | 4.41 | 0.68 −1.98 −3.88 | 0.13 | 0.00 |
| Cl27 | 6.08 | −0.41 5.94 1.22 | 0.05 | 0.10 |

VASP's levels round the last filled one were these, in eV.

```
 spin component 1
 k-point     1 :       0.2300   -0.2720   -0.4580
  band No.  band energies     occupation
    321       0.1250      1.00000
    322       0.1375      1.00000
    323       0.1620      1.00000
    324       0.2093      1.00000
    325       0.2340      1.00000
    326       0.2778      1.00000
    327       4.1647      0.00000
    328       4.2661      0.00000
    329       4.3274      0.00000
    330       4.3667      0.00000
    331       4.4167      0.00000
    332       4.5112      0.00000
 spin component 2
 k-point     1 :       0.2300   -0.2720   -0.4580
  band No.  band energies     occupation
    319       0.1426      1.00000
    320       0.1609      1.00000
    321       0.1848      1.00000
    322       0.2226      1.00000
    323       0.2716      0.99969
    324       0.2925      0.97384
    325       0.3473      0.02647
    326       1.0883      0.00000
    327       4.1740      0.00000
    328       4.2717      0.00000
    329       4.3405      0.00000
    330       4.3748      0.00000
```

The mean potential at the atoms differs from the perfect cell's so that +0.070 eV is added to each, and the perfect cell's highest filled level, 0.334 eV, is taken away. The shares are from VASP's projections on the atoms.

| Spin | Band | Level (eV) | Filling | Atoms spanned | Largest shares |
|---|---|---|---|---|---|
| up | 326 | 0.01 | 1.00 | 15 | Cl10 17%, Cl47 9%, Cl21 8% |
| up | 327 | 3.90 | 0.00 | 13.7 | Bi87 19%, Bi88 13%, Bi81 7% |
| down | 324 | 0.03 | 0.97 | 19.6 | Cl10 15%, Cl47 7%, Bi80 6% |
| down | 325 | 0.08 | 0.03 | 17.9 | Cl27 11%, Cl52 9%, Bi89 9% |
| down | 326 | 0.82 | 0.00 | 2.4 | Cl7 47%, Cl38 44% |

The orbital that holds the hole, or part of it, spans 17.9 atoms and lies near the valence band's edge, so the hole has gone to the band. Another start for this charge left no carrier in a band, and that one counts as the defect's own state. Its cell's energy is 0.65 eV lower than this.

##### Charge 0

VASP printed this energy after each step of the relaxation, in eV, and then these last iterations.

```
   1 F= -.14453824E+04 E0= -.14453795E+04  d E =-.591717E-02  mag=     0.9930
   1 F= -.14459564E+04 E0= -.14459563E+04  d E =-.144596E+04  mag=     0.9996
   2 F= -.14460052E+04 E0= -.14460052E+04  d E =-.144601E+04  mag=     0.9998
   3 F= -.14460239E+04 E0= -.14460239E+04  d E =-.144602E+04  mag=     1.0003
   4 F= -.14460356E+04 E0= -.14460356E+04  d E =-.144604E+04  mag=     1.0005
   5 F= -.14460441E+04 E0= -.14460441E+04  d E =-.144604E+04  mag=     1.0002
   6 F= -.14460535E+04 E0= -.14460535E+04  d E =-.144605E+04  mag=     0.9999
   7 F= -.14460599E+04 E0= -.14460599E+04  d E =-.144606E+04  mag=     0.9996
   8 F= -.14460663E+04 E0= -.14460663E+04  d E =-.144607E+04  mag=     1.0000
   9 F= -.14460053E+04 E0= -.14460053E+04  d E =-.144601E+04  mag=     0.9996
  10 F= -.14460763E+04 E0= -.14460763E+04  d E =-.144608E+04  mag=     1.0003
  11 F= -.14460946E+04 E0= -.14460946E+04  d E =-.144609E+04  mag=     1.0000
  12 F= -.14459878E+04 E0= -.14459878E+04  d E =-.144599E+04  mag=     0.9999
  13 F= -.14461098E+04 E0= -.14461098E+04  d E =-.144611E+04  mag=     0.9997
  14 F= -.14461198E+04 E0= -.14461198E+04  d E =-.144612E+04  mag=     0.9999
  15 F= -.14461232E+04 E0= -.14461232E+04  d E =-.144612E+04  mag=     1.0000
  16 F= -.14461245E+04 E0= -.14461245E+04  d E =-.144612E+04  mag=     1.0000
  17 F= -.14461254E+04 E0= -.14461254E+04  d E =-.144613E+04  mag=     0.9999
  18 F= -.14461259E+04 E0= -.14461259E+04  d E =-.144613E+04  mag=     1.0000
   1 F= -.14461262E+04 E0= -.14461262E+04  d E =-.130453E-25  mag=     1.0000

       N       E                     dE             d eps       ncg     rms          rms(c)
...
DAV:   3    -0.144612679542E+04    0.15845E-01   -0.60178E-02  1424   0.513E-01    0.328E-01
DAV:   4    -0.144612685585E+04   -0.60427E-04   -0.23696E-02  1896   0.423E-01    0.327E-01
DAV:   5    -0.144612687443E+04   -0.18582E-04   -0.29248E-03  1504   0.134E-01    0.230E-01
DAV:   6    -0.144612661258E+04    0.26185E-03   -0.29039E-04   800   0.836E-02    0.141E-01
DAV:   7    -0.144612633951E+04    0.27307E-03   -0.10022E-03  1200   0.899E-02    0.817E-02
DAV:   8    -0.144612624247E+04    0.97040E-04   -0.41174E-04   816   0.729E-02
   1 F= -.14461262E+04 E0= -.14461262E+04  d E =-.130453E-25  mag=     1.0000

  free  energy   TOTEN  =     -1446.12624247 eV
  energy  without entropy=    -1446.12624247  energy(sigma->0) =    -1446.12624247
```

It has 1 hole more than the nominal charges would give. It started from PET-OMat's structure, with the bonds round one or two ions bent to hold the extra charge, slightly shaken. In 20 steps F fell by 0.74 eV, E0 ended at −1446.1262 eV, and the largest force ended at 0.031 eV/Å. The cell's moment is 1.00 μB. The relaxation and the second sampling of k took 50 min of wall time on 16 CPU cores.

Its atoms are Cl 1 to 66, Zn 67 to 72, Cd 73, Dy 74 to 78 and Bi 79 to 90. These are the relaxed atoms nearest to the defect, and any others that moved far or hold much spin, with the moments that VASP found in their spheres.

| Atom | From the defect (Å) | Offset x, y, z (Å) | Moved (Å) | Moment (μB) |
|---|---|---|---|---|
| Cd73 (the defect's) | 0.00 | 0.00 0.00 0.00 | 0.30 | 0.00 |
| Cl46 | 2.55 | −0.97 −2.31 −0.46 | 0.05 | 0.00 |
| Cl41 | 2.61 | 0.78 1.70 −1.82 | 0.28 | 0.02 |
| Cl49 | 2.67 | 2.02 −1.22 1.25 | 0.14 | 0.00 |
| Cl2 | 2.72 | −2.36 1.20 −0.59 | 0.20 | 0.00 |
| Cl51 | 2.78 | −1.00 −0.28 2.58 | 0.20 | 0.00 |
| Cl38 | 2.86 | 0.41 2.46 1.38 | 0.45 | 0.37 |
| Cl52 | 3.25 | 1.99 −1.53 −2.06 | 0.30 | 0.00 |
| Bi79 | 3.77 | −1.14 3.44 −1.03 | 0.28 | 0.00 |
| Bi89 | 3.84 | 1.42 −3.57 −0.01 | 0.12 | 0.00 |
| Cl53 | 4.24 | −1.45 −1.10 −3.83 | 0.06 | 0.00 |
| Zn72 | 4.29 | 0.63 −1.96 −3.76 | 0.09 | 0.00 |
| Cl35 | 4.32 | 4.11 1.20 −0.56 | 0.00 | 0.00 |
| Cl7 | 4.34 | −2.01 3.01 2.39 | 0.24 | 0.38 |

VASP's levels round the last filled one were these, in eV.

```
 spin component 1
 k-point     1 :       0.2300   -0.2720   -0.4580
  band No.  band energies     occupation
    321       0.1593      1.00000
    322       0.1730      1.00000
    323       0.1918      1.00000
    324       0.2235      1.00000
    325       0.2532      1.00000
    326       0.3082      1.00000
    327       4.1614      0.00000
    328       4.2566      0.00000
    329       4.3357      0.00000
    330       4.3822      0.00000
    331       4.4169      0.00000
    332       4.5207      0.00000
 spin component 2
 k-point     1 :       0.2300   -0.2720   -0.4580
  band No.  band energies     occupation
    320       0.1619      1.00000
    321       0.1739      1.00000
    322       0.1927      1.00000
    323       0.2266      1.00000
    324       0.2512      1.00000
    325       0.3058      1.00000
    326       1.0479      0.00000
    327       4.1644      0.00000
    328       4.2585      0.00000
    329       4.3365      0.00000
    330       4.3878      0.00000
    331       4.4188      0.00000
```

The mean potential at the atoms differs from the perfect cell's so that +0.047 eV is added to each, and the perfect cell's highest filled level, 0.334 eV, is taken away. The shares are from VASP's projections on the atoms.

| Spin | Band | Level (eV) | Filling | Atoms spanned | Largest shares |
|---|---|---|---|---|---|
| up | 326 | 0.02 | 1.00 | 18.5 | Cl52 11%, Cl27 11%, Cl46 9% |
| up | 327 | 3.87 | 0.00 | 16.1 | Bi87 15%, Bi88 11%, Bi81 9% |
| down | 325 | 0.02 | 1.00 | 18.1 | Cl52 11%, Cl27 11%, Cl46 9% |
| down | 326 | 0.76 | 0.00 | 2.5 | Cl7 45%, Cl38 43% |

E_defect − E_perfect = −1446.1262 − (−1465.5272) = 19.401 eV.

With the second sampling of k the same atoms gave this.

```
   1 F= -.14461069E+04 E0= -.14461069E+04  d E =-.445731E-21  mag=     1.0000
```

There the difference is −1446.1069 − (−1465.5126) = 19.406 eV. The error bar is √(0.005² + 0.001²), which is rounded to 0.01 eV.

Against the pure elements, with E_F = 0, E_f = 19.401 + (−31.730) − (−19.721) = 7.39 ± 0.01 eV. It becomes 7.39 + (−10.13) − (−3.83) = 1.09 eV when Cl-rich and 7.39 + (−5.96) − (−1.05) = 2.48 eV when Cl-poor.

##### Charge −1

VASP printed this energy after each step of the relaxation, in eV, and then these last iterations.

```
   1 F= -.14453383E+04 E0= -.14453383E+04  d E =-.330557E-28
   1 F= -.14455771E+04 E0= -.14455771E+04  d E =-.144558E+04
   2 F= -.14456279E+04 E0= -.14456279E+04  d E =-.144563E+04
   3 F= -.14456432E+04 E0= -.14456432E+04  d E =-.144564E+04
   4 F= -.14456508E+04 E0= -.14456508E+04  d E =-.144565E+04
   5 F= -.14456534E+04 E0= -.14456534E+04  d E =-.144565E+04
   6 F= -.14456552E+04 E0= -.14456552E+04  d E =-.144566E+04
   7 F= -.14456557E+04 E0= -.14456557E+04  d E =-.144566E+04
   8 F= -.14456565E+04 E0= -.14456565E+04  d E =-.144566E+04
   1 F= -.14456573E+04 E0= -.14456573E+04  d E =-.270929E-32
   1 F= -.14456044E+04 E0= -.14456044E+04  d E =-.290567E-30
   1 F= -.14456577E+04 E0= -.14456577E+04  d E =-.128908E-27

       N       E                     dE             d eps       ncg     rms          rms(c)
...
DAV:   9    -0.144565377454E+04    0.14198E-02   -0.33396E-02   904   0.360E-01    0.458E-01
DAV:  10    -0.144565634861E+04   -0.25741E-02   -0.98924E-03   944   0.258E-01    0.196E-01
DAV:  11    -0.144565723777E+04   -0.88916E-03   -0.35645E-03   736   0.130E-01    0.138E-01
DAV:  12    -0.144565744119E+04   -0.20342E-03   -0.92887E-04   584   0.113E-01    0.989E-02
DAV:  13    -0.144565768916E+04   -0.24798E-03   -0.79026E-04   576   0.872E-02    0.875E-02
DAV:  14    -0.144565771302E+04   -0.23859E-04   -0.36201E-04   432   0.616E-02
   1 F= -.14456577E+04 E0= -.14456577E+04  d E =-.128908E-27

  free  energy   TOTEN  =     -1445.65771302 eV
  energy  without entropy=    -1445.65771302  energy(sigma->0) =    -1445.65771302
```

At this charge every ion could keep its nominal one. It started from the perfect crystal's positions, slightly shaken. In 12 steps F fell by 0.32 eV, E0 ended at −1445.6577 eV, and the largest force ended at 0.052 eV/Å. Its electrons are even in number, and this run had no unpaired spins. The relaxation and the second sampling of k took 21 min of wall time on 16 CPU cores.

Its atoms are Cl 1 to 66, Zn 67 to 72, Cd 73, Dy 74 to 78 and Bi 79 to 90. These are the relaxed atoms nearest to the defect, and any others that moved far.

| Atom | From the defect (Å) | Offset x, y, z (Å) | Moved (Å) |
|---|---|---|---|
| Cd73 (the defect's) | 0.00 | 0.00 0.00 0.00 | 0.09 |
| Cl46 | 2.58 | −1.15 −2.28 −0.41 | 0.05 |
| Cl49 | 2.65 | 1.88 −1.30 1.35 | 0.05 |
| Cl38 | 2.66 | 0.50 2.25 1.32 | 0.09 |
| Cl41 | 2.68 | 0.52 1.79 −1.92 | 0.12 |
| Cl2 | 2.79 | −2.50 1.16 −0.45 | 0.11 |
| Cl51 | 2.87 | −1.23 −0.33 2.57 | 0.15 |
| Cl52 | 3.00 | 1.75 −1.43 −1.98 | 0.19 |
| Bi79 | 3.64 | −1.23 3.35 −0.70 | 0.16 |
| Bi89 | 3.83 | 1.19 −3.64 0.04 | 0.07 |
| Cl35 | 4.12 | 3.91 1.21 −0.49 | 0.03 |
| Zn72 | 4.17 | 0.40 −1.91 −3.69 | 0.07 |
| Cl53 | 4.28 | −1.69 −1.07 −3.78 | 0.02 |
| Dy77 | 4.41 | −0.60 1.88 3.95 | 0.04 |

VASP's levels round the last filled one were these, in eV.

```
 k-point     1 :       0.2300   -0.2720   -0.4580
  band No.  band energies     occupation
    321       0.1981      2.00000
    322       0.2244      2.00000
    323       0.2561      2.00000
    324       0.2687      2.00000
    325       0.3242      2.00000
    326       0.3883      2.00000
    327       4.1032      0.00000
    328       4.2432      0.00000
    329       4.3166      0.00000
    330       4.3596      0.00000
    331       4.4137      0.00000
    332       4.4452      0.00000
```

The mean potential at the atoms differs from the perfect cell's so that +0.026 eV is added to each, and the perfect cell's highest filled level, 0.334 eV, is taken away. The shares are from VASP's projections on the atoms.

| Band | Level (eV) | Filling | Atoms spanned | Largest shares |
|---|---|---|---|---|
| 326 | 0.08 | 1.00 | 15.8 | Cl7 14%, Cl27 10%, Cl38 9% |
| 327 | 3.80 | 0.00 | 11.9 | Bi81 15%, Bi85 15%, Bi82 12% |

VASP's potentials at the atoms were these, in eV.

```
       1 -96.6890       2 -96.4758       3 -96.1525       4 -96.4647       5 -96.5118
       6 -96.8822       7 -96.0427       8 -96.4756       9 -96.7703      10 -96.3464
      11 -96.9616      12 -96.8299      13 -96.3231      14 -96.2958      15 -96.8067
      16 -96.7157      17 -96.4043      18 -96.5294      19 -96.8559      20 -96.8552
      21 -96.4034      22 -96.3961      23 -96.1689      24 -96.6837      25 -96.8398
      26 -96.4166      27 -96.1912      28 -96.5912      29 -96.9171      30 -96.4845
      31 -96.9478      32 -96.9847      33 -96.5980      34 -96.5702      35 -96.8059
      36 -96.0289      37 -96.3327      38 -96.2181      39 -96.5801      40 -96.1635
      41 -96.1613      42 -96.4476      43 -96.1747      44 -96.8231      45 -96.7272
      46 -96.0917      47 -96.4439      48 -96.6116      49 -96.4051      50 -96.1416
      51 -96.2119      52 -96.3423      53 -96.7827      54 -96.2772      55 -96.0845
      56 -96.3593      57 -96.2120      58 -96.9475      59 -96.5771      60 -96.5378
      61 -96.4708      62 -96.7075      63 -96.8269      64 -96.7066      65 -96.8510
      66 -96.8350      67 -42.4353      68 -42.4940      69 -42.4522      70 -42.2027
      71 -42.4769      72 -42.2182      73 -44.4940      74 -40.9037      75 -40.8316
      76 -40.6119      77 -40.7158      78 -40.7781      79 -70.7321      80 -70.5926
      81 -70.9895      82 -70.9609      83 -70.8943      84 -70.9960      85 -71.0958
      86 -70.4646      87 -70.8140      88 -70.7805      89 -70.5718      90 -70.8057
```

The point-charge model gives +0.110 eV for the images. Beyond 5.76 Å the 64 far atoms' potentials differ from the model's by +0.006 V, with a scatter of 0.080 V. So E_corr = 0.110 − (−1)(0.006) = +0.116 eV.

E_defect − E_perfect = −1445.6577 − (−1465.5272) = 19.870 eV.

With the second sampling of k the same atoms gave this.

```
   1 F= -.14456384E+04 E0= -.14456384E+04  d E =-.146976E-26
```

There the difference is −1445.6384 − (−1465.5126) = 19.874 eV. The error bar is √(0.005² + 0.080² + 0.001²), which is rounded to 0.08 eV.

Against the pure elements, with E_F = 0, E_f = 19.870 + (0.116) + (−31.730) − (−19.721) + (−1)(−0.104) = 8.08 ± 0.08 eV. It becomes 8.08 + (−10.13) − (−3.83) = 1.77 eV when Cl-rich and 8.08 + (−5.96) − (−1.05) = 3.16 eV when Cl-poor.

##### Its transition levels

Its lowest states cross where E_F = (8.08 − (6.36))/2 = 0.86 eV, from +1 to −1.

#### The Zr-on-Dy substitute, on site Dy3

##### Charge +1

VASP printed this energy after each step of the relaxation, in eV, and then these last iterations.

```
   1 F= -.14561588E+04 E0= -.14561588E+04  d E =-.124136E-24
   1 F= -.14570891E+04 E0= -.14570891E+04  d E =-.145709E+04
   2 F= -.14571398E+04 E0= -.14571398E+04  d E =-.145714E+04
   3 F= -.14571606E+04 E0= -.14571606E+04  d E =-.145716E+04
   4 F= -.14571685E+04 E0= -.14571685E+04  d E =-.145717E+04
   5 F= -.14571727E+04 E0= -.14571727E+04  d E =-.145717E+04
   6 F= -.14571749E+04 E0= -.14571749E+04  d E =-.145717E+04
   7 F= -.14571757E+04 E0= -.14571757E+04  d E =-.145718E+04
   8 F= -.14571770E+04 E0= -.14571770E+04  d E =-.145718E+04
   9 F= -.14571776E+04 E0= -.14571776E+04  d E =-.145718E+04
  10 F= -.14571782E+04 E0= -.14571782E+04  d E =-.145718E+04
   1 F= -.14571785E+04 E0= -.14571785E+04  d E =-.421830E-16

       N       E                     dE             d eps       ncg     rms          rms(c)
...
DAV:   3    -0.145717746187E+04    0.37377E-01   -0.12769E-01   804   0.839E-01    0.578E-01
DAV:   4    -0.145717873708E+04   -0.12752E-02   -0.72156E-02   960   0.748E-01    0.468E-01
DAV:   5    -0.145717925619E+04   -0.51911E-03   -0.10472E-02   896   0.253E-01    0.378E-01
DAV:   6    -0.145717875757E+04    0.49862E-03   -0.12843E-03   712   0.108E-01    0.216E-01
DAV:   7    -0.145717855256E+04    0.20500E-03   -0.18688E-03   696   0.102E-01    0.116E-01
DAV:   8    -0.145717849757E+04    0.54991E-04   -0.43805E-04   416   0.925E-02
   1 F= -.14571785E+04 E0= -.14571785E+04  d E =-.421830E-16

  free  energy   TOTEN  =     -1457.17849757 eV
  energy  without entropy=    -1457.17849757  energy(sigma->0) =    -1457.17849757
```

At this charge every ion could keep its nominal one. It started from the perfect crystal's positions, slightly shaken. In 12 steps F fell by 1.02 eV, E0 ended at −1457.1785 eV, and the largest force ended at 0.031 eV/Å. Its electrons are even in number, and this run had no unpaired spins. The relaxation and the second sampling of k took 22 min of wall time on 16 CPU cores.

Its atoms are Cl 1 to 66, Zn 67 to 72, Zr 73, Dy 74 to 78 and Bi 79 to 90. These are the relaxed atoms nearest to the defect, and any others that moved far.

| Atom | From the defect (Å) | Offset x, y, z (Å) | Moved (Å) |
|---|---|---|---|
| Zr73 (the defect's) | 0.00 | 0.00 0.00 0.00 | 0.06 |
| Cl17 | 2.46 | 0.60 1.98 −1.32 | 0.19 |
| Cl47 | 2.51 | −2.32 0.91 0.29 | 0.20 |
| Cl21 | 2.52 | 0.47 1.64 1.86 | 0.20 |
| Cl56 | 2.53 | −1.19 −2.21 0.34 | 0.19 |
| Cl28 | 2.57 | 1.80 −1.29 −1.30 | 0.13 |
| Cl32 | 2.72 | 1.52 −1.31 1.84 | 0.11 |
| Cl66 | 2.73 | −1.11 −0.53 −2.44 | 0.07 |
| Bi84 | 3.97 | 1.23 −3.77 0.06 | 0.07 |
| Bi80 | 3.97 | −1.54 3.48 1.12 | 0.08 |
| Cl14 | 3.97 | 3.81 1.05 0.36 | 0.03 |
| Cl45 | 4.06 | −1.80 −0.63 3.59 | 0.05 |
| Zn68 | 4.09 | 0.20 −1.65 3.74 | 0.06 |
| Bi82 | 4.52 | −0.53 1.71 −4.15 | 0.22 |

VASP's levels round the last filled one were these, in eV.

```
 k-point     1 :       0.2300   -0.2720   -0.4580
  band No.  band energies     occupation
    320       0.2380      2.00000
    321       0.2567      2.00000
    322       0.2963      2.00000
    323       0.3207      2.00000
    324       0.3931      2.00000
    325       0.4362      2.00000
    326       3.6841      0.00000
    327       3.7795      0.00000
    328       4.0799      0.00000
    329       4.2365      0.00000
    330       4.4010      0.00000
    331       4.4220      0.00000
```

The mean potential at the atoms differs from the perfect cell's so that −0.024 eV is added to each, and the perfect cell's highest filled level, 0.334 eV, is taken away. The shares are from VASP's projections on the atoms.

| Band | Level (eV) | Filling | Atoms spanned | Largest shares |
|---|---|---|---|---|
| 325 | 0.08 | 1.00 | 8.5 | Cl7 30%, Cl27 10%, Cl38 10% |
| 326 | 3.33 | 0.00 | 2.1 | Zr73 68%, Bi84 7%, Bi80 6% |
| 327 | 3.42 | 0.00 | 1.5 | Zr73 80%, Cl17 4% |
| 328 | 3.72 | 0.00 | 7.3 | Bi80 26%, Bi84 20%, Zr73 15% |

VASP's potentials at the atoms were these, in eV.

```
       1 -96.8627       2 -96.5692       3 -96.1790       4 -96.2965       5 -96.3559
       6 -96.9275       7 -95.8528       8 -96.3710       9 -96.7073      10 -96.4809
      11 -96.8963      12 -96.6606      13 -96.2806      14 -96.1856      15 -96.6862
      16 -96.5753      17 -96.5385      18 -96.4014      19 -96.7448      20 -96.7394
      21 -96.7272      22 -96.1915      23 -96.0810      24 -96.5237      25 -96.7978
      26 -96.2850      27 -96.2272      28 -96.8956      29 -96.9009      30 -96.5486
      31 -96.7537      32 -97.0946      33 -96.5500      34 -96.4073      35 -96.7146
      36 -95.8749      37 -96.1641      38 -96.1892      39 -96.5998      40 -96.2995
      41 -96.1761      42 -96.4852      43 -96.0268      44 -96.6838      45 -96.6302
      46 -96.0582      47 -96.7324      48 -96.5109      49 -96.4267      50 -96.1071
      51 -96.2243      52 -96.5762      53 -96.6593      54 -96.1093      55 -96.1010
      56 -96.6033      57 -96.4111      58 -96.7828      59 -96.4811      60 -96.5588
      61 -96.3057      62 -96.6304      63 -96.7311      64 -96.6563      65 -96.7316
      66 -96.7557      67 -42.2594      68 -42.3955      69 -42.2629      70 -42.1559
      71 -42.2950      72 -42.1668      73 -88.8033      74 -40.8032      75 -40.6971
      76 -40.4712      77 -40.6075      78 -40.5230      79 -70.7975      80 -70.7045
      81 -70.8712      82 -70.8755      83 -70.8028      84 -71.0637      85 -70.9305
      86 -70.2870      87 -70.6726      88 -70.6498      89 -70.5772      90 -70.6875
```

The point-charge model gives +0.110 eV for the images. Beyond 5.76 Å the 63 far atoms' potentials differ from the model's by −0.010 V, with a scatter of 0.091 V. So E_corr = 0.110 − (+1)(−0.010) = +0.121 eV.

E_defect − E_perfect = −1457.1785 − (−1465.5272) = 8.349 eV.

With the second sampling of k the same atoms gave this.

```
   1 F= -.14571675E+04 E0= -.14571675E+04  d E =-.132309E-28
```

There the difference is −1457.1675 − (−1465.5126) = 8.345 eV. The error bar is √(0.004² + 0.091² + 0.000²), which is rounded to 0.09 eV.

Against the pure elements, with E_F = 0, E_f = 8.349 + (0.121) + (−31.730) − (−22.533) + (+1)(−0.104) = −0.83 ± 0.09 eV. It becomes −0.83 + (−10.13) − (−10.00) = −0.96 eV when Cl-rich and −0.83 + (−5.96) − (−4.44) = −2.35 eV when Cl-poor.

##### Charge 0

VASP printed this energy after each step of the relaxation, in eV, and then these last iterations.

```
   1 F= -.14531949E+04 E0= -.14531949E+04  d E =-.588088E-23  mag=     1.0000
   1 F= -.14535055E+04 E0= -.14535055E+04  d E =-.145351E+04  mag=     0.9999
   2 F= -.14535526E+04 E0= -.14535526E+04  d E =-.145355E+04  mag=     1.0000
   3 F= -.14535707E+04 E0= -.14535707E+04  d E =-.145357E+04  mag=     1.0000
   4 F= -.14535769E+04 E0= -.14535769E+04  d E =-.145358E+04  mag=     1.0000
   5 F= -.14535793E+04 E0= -.14535793E+04  d E =-.145358E+04  mag=     1.0000
   6 F= -.14535801E+04 E0= -.14535801E+04  d E =-.145358E+04  mag=     1.0000
   7 F= -.14535806E+04 E0= -.14535806E+04  d E =-.145358E+04  mag=     1.0000
   8 F= -.14535811E+04 E0= -.14535811E+04  d E =-.145358E+04  mag=     1.0000
   9 F= -.14535812E+04 E0= -.14535812E+04  d E =-.145358E+04  mag=     1.0000
  10 F= -.14535816E+04 E0= -.14535816E+04  d E =-.145358E+04  mag=     1.0000
   1 F= -.14535818E+04 E0= -.14535818E+04  d E =-.794369E-13  mag=     1.0000

       N       E                     dE             d eps       ncg     rms          rms(c)
...
DAV:   3    -0.145358275852E+04    0.15163E-01   -0.50472E-02  1532   0.480E-01    0.327E-01
DAV:   4    -0.145358233766E+04    0.42086E-03   -0.26410E-02  1880   0.418E-01    0.278E-01
DAV:   5    -0.145358242230E+04   -0.84641E-04   -0.39592E-03  1552   0.143E-01    0.229E-01
DAV:   6    -0.145358211025E+04    0.31205E-03   -0.41663E-04   808   0.882E-02    0.128E-01
DAV:   7    -0.145358188854E+04    0.22171E-03   -0.15910E-03  1416   0.105E-01    0.987E-02
DAV:   8    -0.145358180637E+04    0.82173E-04   -0.46189E-04   840   0.755E-02
   1 F= -.14535818E+04 E0= -.14535818E+04  d E =-.794369E-13  mag=     1.0000

  free  energy   TOTEN  =     -1453.58180637 eV
  energy  without entropy=    -1453.58180637  energy(sigma->0) =    -1453.58180637
```

It has 1 electron more than the nominal charges would give. It started from PET-OMat's structure, with the bonds round one or two ions bent to hold the extra charge, slightly shaken. In 12 steps F fell by 0.39 eV, E0 ended at −1453.5818 eV, and the largest force ended at 0.021 eV/Å. The cell's moment is 1.00 μB. The relaxation and the second sampling of k took 37 min of wall time on 16 CPU cores.

Its atoms are Cl 1 to 66, Zn 67 to 72, Zr 73, Dy 74 to 78 and Bi 79 to 90. These are the relaxed atoms nearest to the defect, and any others that moved far or hold much spin, with the moments that VASP found in their spheres.

| Atom | From the defect (Å) | Offset x, y, z (Å) | Moved (Å) | Moment (μB) |
|---|---|---|---|---|
| Zr73 (the defect's) | 0.00 | 0.00 0.00 0.00 | 0.15 | 0.60 |
| Cl17 | 2.56 | 0.69 2.08 −1.32 | 0.12 | −0.01 |
| Cl56 | 2.56 | −1.08 −2.29 0.42 | 0.06 | −0.01 |
| Cl47 | 2.57 | −2.30 1.07 0.38 | 0.07 | −0.01 |
| Cl28 | 2.62 | 1.87 −1.27 −1.32 | 0.09 | 0.00 |
| Cl21 | 2.65 | 0.53 1.74 1.92 | 0.18 | 0.00 |
| Cl66 | 2.66 | −1.08 −0.47 −2.39 | 0.04 | −0.01 |
| Cl32 | 2.77 | 1.63 −1.25 1.87 | 0.13 | 0.00 |
| Bi84 | 3.94 | 1.34 −3.70 0.20 | 0.08 | 0.04 |
| Bi80 | 3.96 | −1.41 3.49 1.26 | 0.04 | 0.04 |
| Cl45 | 4.04 | −1.68 −0.57 3.62 | 0.06 | 0.00 |
| Zn68 | 4.07 | 0.33 −1.59 3.73 | 0.09 | 0.00 |
| Cl14 | 4.11 | 3.94 1.11 0.41 | 0.02 | 0.00 |
| Bi82 | 4.31 | −0.38 1.80 −3.90 | 0.03 | 0.03 |

VASP's levels round the last filled one were these, in eV.

```
 spin component 1
 k-point     1 :       0.2300   -0.2720   -0.4580
  band No.  band energies     occupation
    321       0.2529      1.00000
    322       0.2615      1.00000
    323       0.2904      1.00000
    324       0.3284      1.00000
    325       0.3666      1.00000
    326       3.6072      1.00000
    327       4.2296      0.00000
    328       4.2912      0.00000
    329       4.3535      0.00000
    330       4.3777      0.00000
    331       4.4390      0.00000
    332       4.4871      0.00000
 spin component 2
 k-point     1 :       0.2300   -0.2720   -0.4580
  band No.  band energies     occupation
    320       0.2186      1.00000
    321       0.2559      1.00000
    322       0.2630      1.00000
    323       0.2925      1.00000
    324       0.3305      1.00000
    325       0.3673      1.00000
    326       4.2330      0.00000
    327       4.3211      0.00000
    328       4.3696      0.00000
    329       4.4506      0.00000
    330       4.4638      0.00000
    331       4.5319      0.00000
```

The mean potential at the atoms differs from the perfect cell's so that −0.033 eV is added to each, and the perfect cell's highest filled level, 0.334 eV, is taken away. The shares are from VASP's projections on the atoms.

| Spin | Band | Level (eV) | Filling | Atoms spanned | Largest shares |
|---|---|---|---|---|---|
| up | 326 | 3.24 | 1.00 | 1.7 | Zr73 75%, Bi80 5%, Bi84 4% |
| up | 327 | 3.86 | 0.00 | 14.7 | Zr73 16%, Bi85 11%, Bi81 9% |
| down | 325 | 0.00 | 1.00 | 19 | Cl7 16%, Cl40 10%, Cl38 6% |
| down | 326 | 3.87 | 0.00 | 19.4 | Bi85 12%, Bi81 9%, Bi79 8% |

E_defect − E_perfect = −1453.5818 − (−1465.5272) = 11.945 eV.

With the second sampling of k the same atoms gave this.

```
   1 F= -.14535776E+04 E0= -.14535776E+04  d E =-.133623E-17  mag=     1.0000
```

There the difference is −1453.5776 − (−1465.5126) = 11.935 eV. The error bar is √(0.010² + 0.001²), which is rounded to 0.01 eV.

Against the pure elements, with E_F = 0, E_f = 11.945 + (−31.730) − (−22.533) = 2.75 ± 0.01 eV. It becomes 2.75 + (−10.13) − (−10.00) = 2.62 eV when Cl-rich and 2.75 + (−5.96) − (−4.44) = 1.23 eV when Cl-poor.

##### Charge −1

VASP printed this energy after each step of the relaxation, in eV, and then these last iterations.

```
   1 F= -.14491171E+04 E0= -.14491166E+04  d E =-.104397E-02
   1 F= -.14492153E+04 E0= -.14492150E+04  d E =-.144922E+04
   2 F= -.14492559E+04 E0= -.14492558E+04  d E =-.144926E+04
   3 F= -.14492786E+04 E0= -.14492786E+04  d E =-.144928E+04
   4 F= -.14492978E+04 E0= -.14492978E+04  d E =-.144930E+04
   5 F= -.14493092E+04 E0= -.14493092E+04  d E =-.144931E+04
   6 F= -.14493184E+04 E0= -.14493184E+04  d E =-.144932E+04
   7 F= -.14493239E+04 E0= -.14493239E+04  d E =-.144932E+04
   8 F= -.14493314E+04 E0= -.14493314E+04  d E =-.144933E+04
   9 F= -.14493506E+04 E0= -.14493506E+04  d E =-.144935E+04
  10 F= -.14493152E+04 E0= -.14493152E+04  d E =-.144932E+04
  11 F= -.14493807E+04 E0= -.14493807E+04  d E =-.144938E+04
  12 F= -.14493963E+04 E0= -.14493963E+04  d E =-.144940E+04
  13 F= -.14494303E+04 E0= -.14494303E+04  d E =-.144943E+04
  14 F= -.14494617E+04 E0= -.14494617E+04  d E =-.144946E+04
  15 F= -.14494841E+04 E0= -.14494841E+04  d E =-.144948E+04
  16 F= -.14494939E+04 E0= -.14494939E+04  d E =-.144949E+04
  17 F= -.14494996E+04 E0= -.14494996E+04  d E =-.144950E+04
  18 F= -.14495049E+04 E0= -.14495049E+04  d E =-.144950E+04
  19 F= -.14495083E+04 E0= -.14495083E+04  d E =-.144951E+04
   1 F= -.14495104E+04 E0= -.14495104E+04  d E =-.297250E-16
   1 F= -.14495137E+04 E0= -.14495137E+04  d E =-.277790E-14
   1 F= -.14495386E+04 E0= -.14495386E+04  d E =-.120570E-36
   1 F= -.14497071E+04 E0= -.14497071E+04  d E =-.546968E-77
   1 F= -.14496583E+04 E0= -.14496583E+04  d E =-.199926E-25
   1 F= -.14498795E+04 E0= -.14498795E+04  d E =-.382777E-11
   1 F= -.14501219E+04 E0= -.14501219E+04  d E =-.175768E-46
   1 F= -.14502436E+04 E0= -.14502436E+04  d E =-.460079E-28
   1 F= -.14503220E+04 E0= -.14503220E+04  d E =-.123878E-64
   1 F= -.14503757E+04 E0= -.14503757E+04  d E =-.130085E-36
   1 F= -.14503898E+04 E0= -.14503898E+04  d E =-.214272E-55
   1 F= -.14504176E+04 E0= -.14504176E+04  d E =-.641355E-13
   1 F= -.14504242E+04 E0= -.14504242E+04  d E =-.615544E-13
   1 F= -.14504336E+04 E0= -.14504336E+04  d E =-.463049E-54
   1 F= -.14502324E+04 E0= -.14502324E+04  d E =-.619097E-79
   1 F= -.14504349E+04 E0= -.14504349E+04  d E =-.608823E-11
   1 F= -.14504394E+04 E0= -.14504394E+04  d E =-.103740E-17
   1 F= -.14503277E+04 E0= -.14503277E+04  d E =-.283321E-20
   1 F= -.14504360E+04 E0= -.14504360E+04  d E =-.126917E-15

       N       E                     dE             d eps       ncg     rms          rms(c)
...
DAV:   9    -0.145043304029E+04   -0.33072E-04   -0.12395E-01   912   0.820E-01    0.109E+00
DAV:  10    -0.145043231359E+04    0.72670E-03   -0.32537E-02   936   0.612E-01    0.699E-01
DAV:  11    -0.145043520422E+04   -0.28906E-02   -0.12966E-02   872   0.323E-01    0.285E-01
DAV:  12    -0.145043585112E+04   -0.64690E-03   -0.74267E-03   888   0.212E-01    0.210E-01
DAV:  13    -0.145043591682E+04   -0.65691E-04   -0.24900E-03   784   0.113E-01    0.114E-01
DAV:  14    -0.145043601172E+04   -0.94903E-04   -0.35591E-04   440   0.601E-02
   1 F= -.14504360E+04 E0= -.14504360E+04  d E =-.126917E-15

  free  energy   TOTEN  =     -1450.43601172 eV
  energy  without entropy=    -1450.43601172  energy(sigma->0) =    -1450.43601172
```

It has 2 electrons more than the nominal charges would give. It started from the neutral state's atoms. In 39 steps F fell by 1.32 eV, E0 ended at −1450.4360 eV, and the largest force ended at 0.094 eV/Å. Its electrons are even in number, and this run had no unpaired spins. The relaxation and the second sampling of k took 92 min of wall time on 16 CPU cores.

Its atoms are Cl 1 to 66, Zn 67 to 72, Zr 73, Dy 74 to 78 and Bi 79 to 90. These are the relaxed atoms nearest to the defect, and any others that moved far.

| Atom | From the defect (Å) | Offset x, y, z (Å) | Moved (Å) |
|---|---|---|---|
| Zr73 (the defect's) | 0.00 | 0.00 0.00 0.00 | 0.39 |
| Cl32 | 2.48 | 1.54 −0.80 1.77 | 0.87 |
| Cl17 | 2.48 | 0.51 2.00 −1.38 | 0.25 |
| Cl28 | 2.50 | 1.70 −1.24 −1.36 | 0.43 |
| Cl47 | 2.51 | −2.38 0.70 0.41 | 0.31 |
| Cl56 | 2.56 | −1.10 −2.27 0.42 | 0.47 |
| Cl21 | 2.64 | 0.36 1.94 1.76 | 0.52 |
| Cl66 | 2.74 | −1.23 −0.60 −2.37 | 0.22 |
| Bi84 | 3.92 | 1.19 −3.53 1.23 | 1.03 |
| Cl14 | 4.02 | 3.82 1.13 0.51 | 0.36 |
| Bi80 | 4.05 | −1.83 3.41 1.20 | 0.31 |
| Bi82 | 4.37 | −0.58 1.65 −4.00 | 0.34 |
| Cl45 | 4.40 | −1.90 −1.60 3.63 | 0.77 |
| Dy74 | 4.52 | 0.62 −1.97 −4.02 | 0.13 |
| Zn68 | 4.59 | 0.11 −2.85 3.60 | 1.02 |
| Cl3 | 5.09 | −2.68 2.69 3.39 | 0.32 |
| Cl20 | 5.46 | 0.93 −1.26 5.23 | 0.73 |
| Cl1 | 5.87 | −0.22 −5.82 0.78 | 0.48 |
| Cl10 | 6.04 | −0.75 5.50 2.38 | 0.46 |
| Bi86 | 6.11 | 4.85 3.45 1.38 | 0.34 |
| Cl36 | 6.13 | 3.87 3.11 3.59 | 0.33 |
| Cl43 | 6.30 | −3.46 −4.79 2.17 | 0.31 |
| Bi81 | 6.55 | −1.84 5.33 −3.32 | 0.32 |
| Cl25 | 6.58 | −0.46 −5.08 4.15 | 0.99 |

These pairs are much closer than any of their kind in the perfect crystal: Zn–Bi at 2.70 Å.

VASP's levels round the last filled one were these, in eV.

```
 k-point     1 :       0.2300   -0.2720   -0.4580
  band No.  band energies     occupation
    321       0.3332      2.00000
    322       0.3715      2.00000
    323       0.3909      2.00000
    324       0.4037      2.00000
    325       0.5022      2.00000
    326       2.2303      2.00000
    327       4.1266      0.00000
    328       4.1916      0.00000
    329       4.2434      0.00000
    330       4.3457      0.00000
    331       4.4115      0.00000
    332       4.4482      0.00000
```

The mean potential at the atoms differs from the perfect cell's so that −0.063 eV is added to each, and the perfect cell's highest filled level, 0.334 eV, is taken away. The shares are from VASP's projections on the atoms.

| Band | Level (eV) | Filling | Atoms spanned | Largest shares |
|---|---|---|---|---|
| 325 | 0.11 | 1.00 | 11.6 | Cl21 16%, Cl1 13%, Cl32 11% |
| 326 | 1.83 | 1.00 | 3.4 | Bi84 49%, Zn68 20%, Cl25 8% |
| 327 | 3.73 | 0.00 | 3.2 | Zr73 55%, Bi84 7%, Bi80 5% |

VASP's potentials at the atoms were these, in eV.

```
       1 -96.1643       2 -96.7288       3 -95.7333       4 -96.1950       5 -96.3269
       6 -96.1155       7 -96.2431       8 -96.2783       9 -96.6275      10 -96.2867
      11 -96.1598      12 -96.7974      13 -96.3169      14 -96.4291      15 -96.3357
      16 -96.4689      17 -96.4622      18 -96.0802      19 -96.7201      20 -96.3818
      21 -96.3178      22 -96.1108      23 -96.1866      24 -96.5346      25 -96.2274
      26 -96.5004      27 -96.5043      28 -96.0856      29 -96.6751      30 -96.7202
      31 -96.7501      32 -96.5311      33 -96.7491      34 -96.6101      35 -96.7547
      36 -96.0992      37 -96.3773      38 -96.5080      39 -96.7807      40 -96.0469
      41 -96.3153      42 -96.4994      43 -96.2349      44 -96.8942      45 -96.3994
      46 -96.3233      47 -96.3606      48 -96.7743      49 -96.6374      50 -96.4065
      51 -96.4691      52 -96.7207      53 -96.7805      54 -96.2874      55 -96.3371
      56 -96.5051      57 -96.6159      58 -96.9238      59 -96.2985      60 -96.5681
      61 -96.5311      62 -96.8370      63 -96.6780      64 -96.7837      65 -96.9339
      66 -96.5822      67 -42.3142      68 -41.7149      69 -42.2719      70 -42.0627
      71 -42.4883      72 -42.2626      73 -88.2794      74 -40.5732      75 -40.6265
      76 -40.6632      77 -40.8436      78 -40.7112      79 -70.9297      80 -70.2547
      81 -70.3967      82 -70.7006      83 -70.7524      84 -69.2561      85 -70.9838
      86 -70.5360      87 -70.8901      88 -70.9067      89 -70.8266      90 -70.8415
```

The point-charge model gives +0.110 eV for the images. Beyond 5.76 Å the 61 far atoms' potentials differ from the model's by −0.065 V, with a scatter of 0.122 V. So E_corr = 0.110 − (−1)(−0.065) = +0.045 eV.

E_defect − E_perfect = −1450.4360 − (−1465.5272) = 15.091 eV.

With the second sampling of k the same atoms gave this.

```
   1 F= -.14504310E+04 E0= -.14504310E+04  d E =-.948732E-78
```

There the difference is −1450.4310 − (−1465.5126) = 15.082 eV. The error bar is √(0.010² + 0.122² + 0.007²), which is rounded to 0.12 eV.

Against the pure elements, with E_F = 0, E_f = 15.091 + (0.045) + (−31.730) − (−22.533) + (−1)(−0.104) = 6.04 ± 0.12 eV. It becomes 6.04 + (−10.13) − (−10.00) = 5.91 eV when Cl-rich and 6.04 + (−5.96) − (−4.44) = 4.52 eV when Cl-poor.

##### Charge −1, another start, with two parallel spins

VASP printed this energy after each step of the relaxation, in eV, and then these last iterations.

```
   1 F= -.14493463E+04 E0= -.14493442E+04  d E =-.410834E-02  mag=     2.0000
   1 F= -.14493949E+04 E0= -.14493946E+04  d E =-.144939E+04  mag=     2.0000
   2 F= -.14494102E+04 E0= -.14494101E+04  d E =-.144941E+04  mag=     2.0000
   3 F= -.14494298E+04 E0= -.14494298E+04  d E =-.144943E+04  mag=     2.0000
   4 F= -.14494631E+04 E0= -.14494631E+04  d E =-.144946E+04  mag=     2.0000
   5 F= -.14493483E+04 E0= -.14493465E+04  d E =-.144935E+04  mag=     2.0000
   6 F= -.14494986E+04 E0= -.14494986E+04  d E =-.144950E+04  mag=     2.0000
   7 F= -.14495510E+04 E0= -.14495510E+04  d E =-.144955E+04  mag=     2.0000
   8 F= -.14495600E+04 E0= -.14495600E+04  d E =-.144956E+04  mag=     2.0000
   9 F= -.14495817E+04 E0= -.14495817E+04  d E =-.144958E+04  mag=     2.0000
  10 F= -.14497231E+04 E0= -.14497231E+04  d E =-.144972E+04  mag=     2.0000
  11 F= -.14497525E+04 E0= -.14497525E+04  d E =-.144975E+04  mag=     2.0000
  12 F= -.14497768E+04 E0= -.14497768E+04  d E =-.144978E+04  mag=     2.0000
  13 F= -.14497824E+04 E0= -.14497824E+04  d E =-.144978E+04  mag=     2.0000
  14 F= -.14497879E+04 E0= -.14497879E+04  d E =-.144979E+04  mag=     2.0000
  15 F= -.14497905E+04 E0= -.14497905E+04  d E =-.144979E+04  mag=     2.0000
   1 F= -.14497929E+04 E0= -.14497929E+04  d E =-.740997E-13  mag=     2.0000
   1 F= -.14497025E+04 E0= -.14497025E+04  d E =-.308890E-17  mag=     2.0000
   1 F= -.14497929E+04 E0= -.14497929E+04  d E =-.120170E-59  mag=     2.0000

       N       E                     dE             d eps       ncg     rms          rms(c)
...
DAV:  12    -0.144980231663E+04    0.11161E-02   -0.30899E-02  1704   0.347E-01    0.529E-01
DAV:  13    -0.144979708903E+04    0.52276E-02   -0.99171E-03  1848   0.385E-01    0.298E-01
DAV:  14    -0.144979269987E+04    0.43892E-02   -0.20637E-02  2016   0.751E-01    0.358E-01
DAV:  15    -0.144979305670E+04   -0.35683E-03   -0.16816E-02  1656   0.274E-01    0.318E-01
DAV:  16    -0.144979294100E+04    0.11570E-03   -0.53628E-03  1712   0.139E-01    0.180E-01
DAV:  17    -0.144979292177E+04    0.19231E-04   -0.51616E-04   912   0.531E-02
   1 F= -.14497929E+04 E0= -.14497929E+04  d E =-.120170E-59  mag=     2.0000

  free  energy   TOTEN  =     -1449.79292177 eV
  energy  without entropy=    -1449.79292177  energy(sigma->0) =    -1449.79292177
```

It has 2 electrons more than the nominal charges would give. It started from the neutral state's atoms. In 19 steps F fell by 0.45 eV, E0 ended at −1449.7929 eV, and the largest force ended at 0.072 eV/Å. The cell's moment was held at 2.00 μB. The relaxation and the second sampling of k took 71 min of wall time on 16 CPU cores.

Its atoms are Cl 1 to 66, Zn 67 to 72, Zr 73, Dy 74 to 78 and Bi 79 to 90. These are the relaxed atoms nearest to the defect, and any others that moved far or hold much spin, with the moments that VASP found in their spheres.

| Atom | From the defect (Å) | Offset x, y, z (Å) | Moved (Å) | Moment (μB) |
|---|---|---|---|---|
| Zr73 (the defect's) | 0.00 | 0.00 0.00 0.00 | 0.12 | 0.61 |
| Cl17 | 2.54 | 0.66 2.07 −1.31 | 0.11 | −0.01 |
| Cl56 | 2.57 | −1.12 −2.28 0.44 | 0.07 | −0.01 |
| Cl47 | 2.57 | −2.31 1.05 0.41 | 0.07 | −0.01 |
| Cl28 | 2.61 | 1.86 −1.30 −1.30 | 0.08 | 0.00 |
| Cl66 | 2.65 | −1.09 −0.49 −2.37 | 0.05 | −0.01 |
| Cl21 | 2.66 | 0.54 1.77 1.92 | 0.13 | 0.00 |
| Cl32 | 2.75 | 1.59 −1.23 1.87 | 0.16 | 0.00 |
| Bi84 | 3.94 | 1.30 −3.71 0.22 | 0.10 | 0.04 |
| Bi80 | 3.95 | −1.41 3.48 1.24 | 0.06 | 0.04 |
| Zn68 | 4.05 | 0.27 −1.56 3.73 | 0.13 | 0.00 |
| Cl14 | 4.09 | 3.92 1.08 0.43 | 0.03 | 0.00 |
| Cl45 | 4.09 | −1.72 −0.49 3.68 | 0.14 | 0.00 |
| Bi82 | 4.32 | −0.40 1.78 −3.92 | 0.04 | 0.03 |
| Cl30 | 8.04 | −0.05 −3.63 7.18 | 0.54 | 0.03 |
| Dy78 | 9.82 | −3.43 0.60 9.19 | 0.30 | 0.00 |
| Bi79 | 10.26 | −4.08 4.22 8.41 | 0.35 | 0.59 |
| Cl2 | 10.27 | 4.97 −2.80 −8.53 | 0.43 | 0.05 |

VASP's levels round the last filled one were these, in eV.

```
 spin component 1
 k-point     1 :       0.2300   -0.2720   -0.4580
  band No.  band energies     occupation
    322       0.2756      1.00000
    323       0.3256      1.00000
    324       0.3886      1.00000
    325       0.4666      1.00000
    326       3.1540      1.00000
    327       3.4971      1.00000
    328       4.1216      0.00000
    329       4.2462      0.00000
    330       4.2669      0.00000
    331       4.3671      0.00000
    332       4.4102      0.00000
    333       4.4893      0.00000
 spin component 2
 k-point     1 :       0.2300   -0.2720   -0.4580
  band No.  band energies     occupation
    320       0.2553      1.00000
    321       0.2728      1.00000
    322       0.2832      1.00000
    323       0.3398      1.00000
    324       0.4129      1.00000
    325       0.4802      1.00000
    326       4.1442      0.00000
    327       4.2792      0.00000
    328       4.3338      0.00000
    329       4.3926      0.00000
    330       4.4375      0.00000
    331       4.5034      0.00000
```

The mean potential at the atoms differs from the perfect cell's so that −0.050 eV is added to each, and the perfect cell's highest filled level, 0.334 eV, is taken away. The shares are from VASP's projections on the atoms.

| Spin | Band | Level (eV) | Filling | Atoms spanned | Largest shares |
|---|---|---|---|---|---|
| up | 326 | 2.77 | 1.00 | 1.9 | Bi79 71%, Cl2 9%, Cl30 5% |
| up | 327 | 3.11 | 1.00 | 1.7 | Zr73 76%, Bi80 4%, Bi84 4% |
| up | 328 | 3.74 | 0.00 | 6.4 | Zr73 35%, Bi81 12%, Bi82 9% |
| down | 325 | 0.10 | 1.00 | 15.7 | Cl2 10%, Cl27 10%, Cl7 9% |
| down | 326 | 3.76 | 0.00 | 13 | Bi81 17%, Bi82 11%, Bi84 11% |

VASP's potentials at the atoms were these, in eV.

```
       1 -96.6141       2 -95.4245       3 -96.0760       4 -96.4203       5 -96.3849
       6 -96.8008       7 -95.9793       8 -96.3328       9 -96.6533      10 -96.3065
      11 -96.8349      12 -96.7724      13 -96.1705      14 -96.2785      15 -96.7220
      16 -96.6334      17 -96.4475      18 -96.3817      19 -96.7430      20 -96.7944
      21 -96.3887      22 -96.3080      23 -96.1553      24 -96.5507      25 -96.7515
      26 -96.3931      27 -96.2370      28 -96.6273      29 -96.8230      30 -96.2897
      31 -96.8415      32 -96.9898      33 -96.6595      34 -96.5539      35 -96.6510
      36 -95.9988      37 -96.3059      38 -96.2521      39 -96.6155      40 -96.1202
      41 -96.2474      42 -96.2495      43 -96.1478      44 -96.7764      45 -96.7151
      46 -96.0576      47 -96.6146      48 -96.6597      49 -96.2742      50 -96.1172
      51 -96.3937      52 -96.5911      53 -96.7471      54 -96.2648      55 -96.1377
      56 -96.4250      57 -96.1108      58 -96.8455      59 -96.5079      60 -96.4365
      61 -96.4716      62 -96.6425      63 -96.6767      64 -96.6553      65 -96.8536
      66 -96.8516      67 -42.3231      68 -42.4063      69 -42.3778      70 -42.0521
      71 -42.4462      72 -42.2531      73 -87.2475      74 -40.8201      75 -40.7799
      76 -40.5729      77 -40.7477      78 -40.2951      79 -69.5850      80 -70.4783
      81 -70.9175      82 -70.8492      83 -70.7777      84 -70.8674      85 -70.9401
      86 -70.4404      87 -70.8217      88 -70.7835      89 -70.4288      90 -70.7979
```

The point-charge model gives +0.110 eV for the images. Beyond 5.76 Å the 62 far atoms' potentials differ from the model's by −0.154 V, with a scatter of 0.287 V. So E_corr = 0.110 − (−1)(−0.154) = −0.043 eV.

E_defect − E_perfect = −1449.7929 − (−1465.5272) = 15.734 eV.

With the second sampling of k the same atoms gave this.

```
   1 F= -.14497963E+04 E0= -.14497963E+04  d E =-.280384E-24  mag=     2.0000
```

There the difference is −1449.7963 − (−1465.5126) = 15.716 eV. The error bar is √(0.018² + 0.287² + 0.003²), which is rounded to 0.29 eV.

Against the pure elements, with E_F = 0, E_f = 15.734 + (−0.043) + (−31.730) − (−22.533) + (−1)(−0.104) = 6.60 ± 0.29 eV. It becomes 6.60 + (−10.13) − (−10.00) = 6.47 eV when Cl-rich and 6.60 + (−5.96) − (−4.44) = 5.08 eV when Cl-poor. The first start shown for this charge has a formation energy lower by 0.555 eV, and that one counts.

##### Its transition levels

Its lowest states cross where E_F = (6.04 − (−0.83))/2 = 3.44 eV, from +1 to −1.

#### The H interstitial, from void 6

##### Charge +1

VASP printed this energy after each step of the relaxation, in eV, and then these last iterations.

```
   1 F= -.14662662E+04 E0= -.14662637E+04  d E =-.501184E-02
   1 F= -.14663881E+04 E0= -.14663866E+04  d E =-.146639E+04
   2 F= -.14665256E+04 E0= -.14665243E+04  d E =-.146653E+04
   3 F= -.14667800E+04 E0= -.14667800E+04  d E =-.146678E+04
   4 F= -.14671237E+04 E0= -.14671237E+04  d E =-.146712E+04
   5 F= -.14670487E+04 E0= -.14670487E+04  d E =-.146705E+04
   6 F= -.14673848E+04 E0= -.14673848E+04  d E =-.146738E+04
   7 F= -.14679660E+04 E0= -.14679660E+04  d E =-.146797E+04
   8 F= -.14684796E+04 E0= -.14684796E+04  d E =-.146848E+04
   9 F= -.14689797E+04 E0= -.14689797E+04  d E =-.146898E+04
  10 F= -.14694927E+04 E0= -.14694927E+04  d E =-.146949E+04
  11 F= -.14699420E+04 E0= -.14699420E+04  d E =-.146994E+04
  12 F= -.14701492E+04 E0= -.14701492E+04  d E =-.147015E+04
  13 F= -.14703137E+04 E0= -.14703137E+04  d E =-.147031E+04
  14 F= -.14705340E+04 E0= -.14705340E+04  d E =-.147053E+04
  15 F= -.14707214E+04 E0= -.14707214E+04  d E =-.147072E+04
  16 F= -.14708270E+04 E0= -.14708270E+04  d E =-.147083E+04
  17 F= -.14708983E+04 E0= -.14708983E+04  d E =-.147090E+04
  18 F= -.14709614E+04 E0= -.14709614E+04  d E =-.147096E+04
  19 F= -.14709992E+04 E0= -.14709992E+04  d E =-.147100E+04
  20 F= -.14710325E+04 E0= -.14710325E+04  d E =-.147103E+04
  21 F= -.14710664E+04 E0= -.14710664E+04  d E =-.147107E+04
  22 F= -.14710895E+04 E0= -.14710895E+04  d E =-.147109E+04
  23 F= -.14711149E+04 E0= -.14711149E+04  d E =-.147111E+04
  24 F= -.14711243E+04 E0= -.14711243E+04  d E =-.147112E+04
  25 F= -.14711316E+04 E0= -.14711316E+04  d E =-.147113E+04
  26 F= -.14711364E+04 E0= -.14711364E+04  d E =-.147114E+04
  27 F= -.14711392E+04 E0= -.14711392E+04  d E =-.147114E+04
  28 F= -.14711416E+04 E0= -.14711416E+04  d E =-.147114E+04
   1 F= -.14711429E+04 E0= -.14711429E+04  d E =-.156053E-30

       N       E                     dE             d eps       ncg     rms          rms(c)
...
DAV:   3    -0.147113619994E+04    0.91478E-01   -0.40917E-01   768   0.127E+00    0.838E-01
DAV:   4    -0.147114415291E+04   -0.79530E-02   -0.15234E-01   920   0.101E+00    0.105E+00
DAV:   5    -0.147114462641E+04   -0.47350E-03   -0.13526E-02   824   0.310E-01    0.626E-01
DAV:   6    -0.147114342598E+04    0.12004E-02   -0.20412E-03   768   0.191E-01    0.385E-01
DAV:   7    -0.147114296331E+04    0.46266E-03   -0.43418E-03   736   0.127E-01    0.135E-01
DAV:   8    -0.147114290804E+04    0.55277E-04   -0.60237E-04   432   0.901E-02
   1 F= -.14711429E+04 E0= -.14711429E+04  d E =-.156053E-30

  free  energy   TOTEN  =     -1471.14290804 eV
  energy  without entropy=    -1471.14290804  energy(sigma->0) =    -1471.14290804
```

At this charge every ion could keep its nominal one. It started from PET-OMat's structure, slightly shaken. In 30 steps F fell by 4.88 eV, E0 ended at −1471.1429 eV, and the largest force ended at 0.055 eV/Å. Its electrons are even in number, and this run had no unpaired spins. The relaxation and the second sampling of k took 71 min of wall time on 16 CPU cores.

Its atoms are H 1, Cl 2 to 67, Zn 68 to 73, Dy 74 to 79 and Bi 80 to 91. These are the relaxed atoms nearest to the defect, and any others that moved far.

| Atom | From the defect (Å) | Offset x, y, z (Å) | Moved (Å) |
|---|---|---|---|
| H1 (the defect's) | 0.00 | 0.00 0.00 0.00 |  |
| Cl37 | 1.30 | −0.50 −1.20 −0.09 | 0.21 |
| Cl44 | 2.34 | 1.21 1.46 −1.37 | 0.21 |
| Cl59 | 3.16 | −1.78 2.59 0.38 | 0.02 |
| Bi87 | 3.18 | 0.78 −0.96 −2.92 | 0.86 |
| Cl35 | 3.45 | −1.73 0.43 −2.96 | 0.13 |
| Cl55 | 3.76 | 2.50 −2.43 −1.42 | 0.16 |
| Cl43 | 3.91 | 2.97 −0.34 2.53 | 0.06 |
| Cl65 | 3.96 | 1.32 2.97 2.26 | 0.02 |
| Zn68 | 4.11 | −3.02 1.79 2.12 | 0.03 |
| Bi91 | 4.21 | −0.51 2.73 −3.16 | 0.04 |
| Cl10 | 4.24 | −3.35 −0.39 2.57 | 0.02 |
| Zn71 | 4.34 | 3.30 1.87 2.10 | 0.06 |
| Cl9 | 4.42 | −0.62 −1.89 3.95 | 0.02 |

VASP's levels round the last filled one were these, in eV.

```
 k-point     1 :       0.2300   -0.2720   -0.4580
  band No.  band energies     occupation
    319       0.2221      2.00000
    320       0.2363      2.00000
    321       0.2768      2.00000
    322       0.2947      2.00000
    323       0.3762      2.00000
    324       0.4016      2.00000
    325       4.0756      0.00000
    326       4.2307      0.00000
    327       4.3323      0.00000
    328       4.3734      0.00000
    329       4.3980      0.00000
    330       4.4873      0.00000
```

The mean potential at the atoms differs from the perfect cell's so that +0.004 eV is added to each, and the perfect cell's highest filled level, 0.334 eV, is taken away. The shares are from VASP's projections on the atoms.

| Band | Level (eV) | Filling | Atoms spanned | Largest shares |
|---|---|---|---|---|
| 324 | 0.07 | 1.00 | 12.1 | Cl41 24%, Cl61 8%, Cl6 7% |
| 325 | 3.75 | 0.00 | 12.4 | Bi88 13%, Bi87 13%, Bi89 12% |

VASP's potentials at the atoms were these, in eV.

```
       1 -39.1314       2 -96.4284       3 -96.7760       4 -95.8780       5 -96.2000
       6 -96.2474       7 -96.6129       8 -96.3525       9 -96.2048      10 -96.5053
      11 -96.0609      12 -96.7161      13 -96.7075      14 -96.0911      15 -96.6381
      16 -96.5563      17 -96.4686      18 -96.1585      19 -96.2633      20 -96.6310
      21 -96.7110      22 -96.1412      23 -96.1340      24 -96.3243      25 -96.4441
      26 -96.8090      27 -96.6106      28 -96.6625      29 -96.3221      30 -96.6529
      31 -96.7644      32 -96.7121      33 -96.7370      34 -96.6119      35 -96.5673
      36 -96.5904      37 -97.0961      38 -96.4672      39 -96.3536      40 -96.9704
      41 -95.8775      42 -96.4098      43 -96.7414      44 -96.1756      45 -96.8285
      46 -96.6891      47 -96.3528      48 -96.1726      49 -96.6499      50 -96.6870
      51 -96.6224      52 -96.4632      53 -96.7884      54 -96.7566      55 -96.2816
      56 -96.4393      57 -96.0919      58 -96.5926      59 -96.8595      60 -96.3292
      61 -96.2726      62 -96.4873      63 -96.9787      64 -96.5706      65 -96.8266
      66 -96.8766      67 -96.5781      68 -42.2098      69 -42.3326      70 -42.2379
      71 -42.3079      72 -42.4089      73 -42.3066      74 -40.6346      75 -40.5690
      76 -40.7581      77 -40.8529      78 -40.7609      79 -40.5100      80 -70.9975
      81 -70.2951      82 -70.6962      83 -70.6745      84 -70.6091      85 -70.7078
      86 -70.8439      87 -71.0089      88 -70.9318      89 -70.9278      90 -70.8890
      91 -70.9089
```

The point-charge model gives +0.110 eV for the images. Beyond 5.76 Å the 65 far atoms' potentials differ from the model's by +0.035 V, with a scatter of 0.125 V. So E_corr = 0.110 − (+1)(0.035) = +0.075 eV.

E_defect − E_perfect = −1471.1429 − (−1465.5272) = −5.616 eV.

With the second sampling of k the same atoms gave this.

```
   1 F= -.14711277E+04 E0= -.14711277E+04  d E =-.751456E-12
```

There the difference is −1471.1278 − (−1465.5126) = −5.615 eV. The error bar is √(0.000² + 0.125² + 0.003²), which is rounded to 0.13 eV.

Against the pure elements, with E_F = 0, E_f = −5.616 + (0.075) − (−3.397) + (+1)(−0.104) = −2.25 ± 0.13 eV. It becomes −2.25 − (−1.08) = −1.17 eV when Cl-rich and −2.25 − (0.00) = −2.25 eV when Cl-poor.

##### Charge 0

VASP printed this energy after each step of the relaxation, in eV, and then these last iterations.

```
   1 F= -.14660610E+04 E0= -.14660610E+04  d E =-.161379E-22  mag=     1.0000
   1 F= -.14664427E+04 E0= -.14664427E+04  d E =-.146644E+04  mag=     1.0012
   2 F= -.14666191E+04 E0= -.14666191E+04  d E =-.146662E+04  mag=     0.9973
   3 F= -.14666898E+04 E0= -.14666898E+04  d E =-.146669E+04  mag=     0.9990
   4 F= -.14667304E+04 E0= -.14667304E+04  d E =-.146673E+04  mag=     0.9979
   5 F= -.14667464E+04 E0= -.14667464E+04  d E =-.146675E+04  mag=     0.9987
   6 F= -.14667519E+04 E0= -.14667519E+04  d E =-.146675E+04  mag=     0.9992
   7 F= -.14667554E+04 E0= -.14667554E+04  d E =-.146676E+04  mag=     0.9991
   8 F= -.14667569E+04 E0= -.14667569E+04  d E =-.146676E+04  mag=     0.9999
   1 F= -.14667598E+04 E0= -.14667598E+04  d E =-.123818E-16  mag=     1.0000
   1 F= -.14667466E+04 E0= -.14667466E+04  d E =-.271088E-14  mag=     1.0000
   1 F= -.14667598E+04 E0= -.14667598E+04  d E =-.231160E-11  mag=     1.0000

       N       E                     dE             d eps       ncg     rms          rms(c)
...
DAV:  11    -0.146676051053E+04    0.10207E-01   -0.24715E-02  2136   0.853E-01    0.234E-01
DAV:  12    -0.146675947619E+04    0.10343E-02   -0.23481E-02  1816   0.437E-01    0.279E-01
DAV:  13    -0.146676066096E+04   -0.11848E-02   -0.14627E-02  1472   0.259E-01    0.380E-01
DAV:  14    -0.146676026616E+04    0.39480E-03   -0.10859E-03  1200   0.111E-01    0.287E-01
DAV:  15    -0.146675979466E+04    0.47150E-03   -0.15621E-03  1336   0.107E-01    0.130E-01
DAV:  16    -0.146675979492E+04   -0.25674E-06   -0.71547E-04  1056   0.566E-02
   1 F= -.14667598E+04 E0= -.14667598E+04  d E =-.231160E-11  mag=     1.0000

  free  energy   TOTEN  =     -1466.75979492 eV
  energy  without entropy=    -1466.75979492  energy(sigma->0) =    -1466.75979492
```

It has 1 electron more than the nominal charges would give. It started from PET-OMat's structure, with the bonds round one or two ions bent to hold the extra charge, slightly shaken. In 12 steps F fell by 0.70 eV, E0 ended at −1466.7598 eV, and the largest force ended at 0.035 eV/Å. The cell's moment is 1.00 μB. The relaxation and the second sampling of k took 41 min of wall time on 16 CPU cores.

Its atoms are H 1, Cl 2 to 67, Zn 68 to 73, Dy 74 to 79 and Bi 80 to 91. These are the relaxed atoms nearest to the defect, and any others that moved far or hold much spin, with the moments that VASP found in their spheres.

| Atom | From the defect (Å) | Offset x, y, z (Å) | Moved (Å) | Moment (μB) |
|---|---|---|---|---|
| H1 (the defect's) | 0.00 | 0.00 0.00 0.00 |  | 0.35 |
| Cl44 | 2.54 | −1.37 1.91 −0.96 | 0.14 | 0.04 |
| Bi87 | 2.62 | −1.87 −0.78 −1.65 | 0.16 | 0.00 |
| Cl55 | 2.72 | 0.11 −2.54 −0.97 | 0.14 | 0.03 |
| Cl43 | 2.95 | 0.41 −0.26 2.91 | 0.01 | 0.01 |
| Cl37 | 3.17 | −2.93 −1.10 0.53 | 0.09 | 0.02 |
| Zn71 | 3.21 | 0.76 1.92 2.45 | 0.01 | 0.00 |
| Cl2 | 3.25 | 1.95 0.61 −2.52 | 0.02 | 0.01 |
| Cl26 | 3.43 | 1.98 2.71 0.72 | 0.01 | 0.00 |
| Cl4 | 3.50 | 3.29 −1.09 0.45 | 0.02 | 0.00 |
| Cl65 | 4.20 | −1.19 3.07 2.60 | 0.00 | 0.00 |
| Bi81 | 4.70 | 4.29 −0.79 −1.75 | 0.02 | 0.00 |
| Cl40 | 4.73 | −1.17 1.57 −4.30 | 0.02 | 0.00 |
| Cl51 | 4.82 | 0.13 −2.11 −4.33 | 0.02 | 0.00 |

VASP's levels round the last filled one were these, in eV.

```
 spin component 1
 k-point     1 :       0.2300   -0.2720   -0.4580
  band No.  band energies     occupation
    320       0.2048      1.00000
    321       0.2376      1.00000
    322       0.2534      1.00000
    323       0.2885      1.00000
    324       0.3468      1.00000
    325       0.6758      1.00000
    326       4.2271      0.00000
    327       4.3194      0.00000
    328       4.3776      0.00000
    329       4.4243      0.00000
    330       4.5159      0.00000
    331       4.5245      0.00000
 spin component 2
 k-point     1 :       0.2300   -0.2720   -0.4580
  band No.  band energies     occupation
    319       0.1847      1.00000
    320       0.2230      1.00000
    321       0.2407      1.00000
    322       0.2627      1.00000
    323       0.3032      1.00000
    324       0.3483      1.00000
    325       3.5310      0.00000
    326       4.2315      0.00000
    327       4.3226      0.00000
    328       4.3893      0.00000
    329       4.4263      0.00000
    330       4.5207      0.00000
```

The mean potential at the atoms differs from the perfect cell's so that −0.011 eV is added to each, and the perfect cell's highest filled level, 0.334 eV, is taken away. The shares are from VASP's projections on the atoms.

| Spin | Band | Level (eV) | Filling | Atoms spanned | Largest shares |
|---|---|---|---|---|---|
| up | 325 | 0.33 | 1.00 | 6.7 | H1 25%, Cl44 25%, Cl55 10% |
| up | 326 | 3.88 | 0.00 | 16.9 | Bi86 14%, Bi80 9%, Bi82 9% |
| down | 324 | 0.00 | 1.00 | 17.3 | Cl41 15%, Cl8 14%, Cl39 6% |
| down | 325 | 3.19 | 0.00 | 6.9 | Bi87 26%, H1 22%, Bi91 12% |

E_defect − E_perfect = −1466.7598 − (−1465.5272) = −1.233 eV.

With the second sampling of k the same atoms gave this.

```
   1 F= -.14667484E+04 E0= -.14667484E+04  d E =-.414414E-25  mag=     0.9999
```

There the difference is −1466.7484 − (−1465.5126) = −1.236 eV. The error bar is √(0.003² + 0.002²), which is rounded to 0.01 eV.

Against the pure elements, with E_F = 0, E_f = −1.233 − (−3.397) = 2.16 ± 0.01 eV. It becomes 2.16 − (−1.08) = 3.24 eV when Cl-rich and 2.16 − (0.00) = 2.16 eV when Cl-poor.

##### Charge −1

VASP printed this energy after each step of the relaxation, in eV, and then these last iterations.

```
   1 F= -.14650787E+04 E0= -.14650787E+04  d E =-.108846E-29
   1 F= -.14651746E+04 E0= -.14651746E+04  d E =-.146517E+04
   2 F= -.14651045E+04 E0= -.14651045E+04  d E =-.146510E+04
   3 F= -.14652262E+04 E0= -.14652262E+04  d E =-.146523E+04
   4 F= -.14652499E+04 E0= -.14652499E+04  d E =-.146525E+04
   5 F= -.14652588E+04 E0= -.14652588E+04  d E =-.146526E+04
   6 F= -.14652664E+04 E0= -.14652664E+04  d E =-.146527E+04
   7 F= -.14652701E+04 E0= -.14652701E+04  d E =-.146527E+04
   8 F= -.14652723E+04 E0= -.14652723E+04  d E =-.146527E+04
   9 F= -.14652742E+04 E0= -.14652742E+04  d E =-.146527E+04
  10 F= -.14652753E+04 E0= -.14652753E+04  d E =-.146528E+04
   1 F= -.14652758E+04 E0= -.14652758E+04  d E =-.428490E-36

       N       E                     dE             d eps       ncg     rms          rms(c)
...
DAV:   3    -0.146527463743E+04    0.38196E-01   -0.16524E-01   768   0.765E-01    0.543E-01
DAV:   4    -0.146527657867E+04   -0.19412E-02   -0.66264E-02   952   0.600E-01    0.545E-01
DAV:   5    -0.146527667898E+04   -0.10031E-03   -0.68853E-03   840   0.195E-01    0.367E-01
DAV:   6    -0.146527609487E+04    0.58411E-03   -0.84066E-04   552   0.124E-01    0.214E-01
DAV:   7    -0.146527580455E+04    0.29032E-03   -0.22075E-03   720   0.116E-01    0.126E-01
DAV:   8    -0.146527575652E+04    0.48032E-04   -0.70413E-04   520   0.725E-02
   1 F= -.14652758E+04 E0= -.14652758E+04  d E =-.428490E-36

  free  energy   TOTEN  =     -1465.27575652 eV
  energy  without entropy=    -1465.27575652  energy(sigma->0) =    -1465.27575652
```

It has 2 electrons more than the nominal charges would give. It started from PET-OMat's structure, slightly shaken. In 12 steps F fell by 0.20 eV, E0 ended at −1465.2758 eV, and the largest force ended at 0.029 eV/Å. Its electrons are even in number, and this run had no unpaired spins. The relaxation and the second sampling of k took 32 min of wall time on 16 CPU cores.

Its atoms are H 1, Cl 2 to 67, Zn 68 to 73, Dy 74 to 79 and Bi 80 to 91. These are the relaxed atoms nearest to the defect, and any others that moved far.

| Atom | From the defect (Å) | Offset x, y, z (Å) | Moved (Å) |
|---|---|---|---|
| H1 (the defect's) | 0.00 | 0.00 0.00 0.00 |  |
| Bi87 | 1.83 | −1.27 −0.47 −1.22 | 1.12 |
| Cl43 | 2.86 | 0.35 −0.33 2.82 | 0.12 |
| Cl44 | 2.90 | −1.45 2.25 −1.13 | 0.52 |
| Cl55 | 2.97 | 0.19 −2.73 −1.15 | 0.33 |
| Zn71 | 2.99 | 0.71 1.81 2.27 | 0.08 |
| Cl37 | 3.08 | −2.86 −0.96 0.61 | 0.44 |
| Cl26 | 3.31 | 1.92 2.64 0.53 | 0.05 |
| Cl2 | 3.38 | 1.92 0.57 −2.72 | 0.03 |
| Cl4 | 3.50 | 3.30 −1.15 0.27 | 0.06 |
| Cl65 | 4.06 | −1.23 3.01 2.44 | 0.05 |
| Bi81 | 4.79 | 4.30 −0.84 −1.93 | 0.07 |
| Cl40 | 4.91 | −1.23 1.56 −4.49 | 0.04 |
| Cl51 | 5.04 | 0.09 −2.16 −4.55 | 0.03 |

VASP's levels round the last filled one were these, in eV.

```
 k-point     1 :       0.2300   -0.2720   -0.4580
  band No.  band energies     occupation
    320       0.3447      2.00000
    321       0.3998      2.00000
    322       0.4769      2.00000
    323       0.5695      2.00000
    324       0.6191      2.00000
    325       1.0354      2.00000
    326       4.1320      0.00000
    327       4.2798      0.00000
    328       4.3319      0.00000
    329       4.3481      0.00000
    330       4.4271      0.00000
    331       4.4898      0.00000
```

The mean potential at the atoms differs from the perfect cell's so that −0.021 eV is added to each, and the perfect cell's highest filled level, 0.334 eV, is taken away. The shares are from VASP's projections on the atoms.

| Band | Level (eV) | Filling | Atoms spanned | Largest shares |
|---|---|---|---|---|
| 322 | 0.12 | 1.00 | 7.2 | Cl15 29%, Cl55 16%, Cl44 10% |
| 323 | 0.21 | 1.00 | 4.5 | Cl15 44%, Cl37 13%, Cl55 7% |
| 324 | 0.26 | 1.00 | 4 | Cl15 48%, Cl44 5%, Cl37 4% |
| 325 | 0.68 | 1.00 | 5.1 | Cl37 30%, Bi87 27%, H1 15% |
| 326 | 3.78 | 0.00 | 10.2 | Bi86 23%, Bi84 13%, Bi82 11% |

VASP's potentials at the atoms were these, in eV.

```
       1 -34.8755       2 -96.5994       3 -96.7339       4 -96.1061       5 -96.4280
       6 -96.4966       7 -96.8382       8 -95.9636       9 -96.4489      10 -96.7389
      11 -96.2215      12 -96.9166      13 -96.7796      14 -96.3506      15 -95.0956
      16 -96.7600      17 -96.7129      18 -96.3923      19 -96.5004      20 -96.8411
      21 -96.8811      22 -96.3501      23 -96.3905      24 -95.9981      25 -96.6980
      26 -96.9232      27 -96.3582      28 -96.4173      29 -96.5361      30 -96.8980
      31 -96.6717      32 -96.9102      33 -96.9549      34 -96.6527      35 -95.7961
      36 -96.8416      37 -95.4838      38 -96.2851      39 -96.3816      40 -96.5865
      41 -96.1523      42 -96.2824      43 -96.5633      44 -96.0685      45 -96.7429
      46 -96.8329      47 -96.2444      48 -96.3156      49 -96.6634      50 -96.5965
      51 -96.2364      52 -96.3165      53 -96.7762      54 -96.8152      55 -95.9419
      56 -96.2471      57 -96.2502      58 -96.6012      59 -96.8420      60 -96.5445
      61 -96.5251      62 -96.0019      63 -96.7235      64 -96.8191      65 -96.8069
      66 -96.6229      67 -96.7948      68 -42.3941      69 -42.5391      70 -42.4378
      71 -42.3326      72 -42.3993      73 -42.3927      74 -40.8690      75 -40.8073
      76 -40.1506      77 -40.6997      78 -40.6757      79 -40.7163      80 -70.9696
      81 -70.5264      82 -70.9342      83 -70.9164      84 -70.8864      85 -70.9290
      86 -71.1009      87 -69.1692      88 -70.7605      89 -70.7493      90 -70.7599
      91 -70.3490
```

The point-charge model gives +0.110 eV for the images. Beyond 5.76 Å the 61 far atoms' potentials differ from the model's by −0.013 V, with a scatter of 0.094 V. So E_corr = 0.110 − (−1)(−0.013) = +0.097 eV.

E_defect − E_perfect = −1465.2758 − (−1465.5272) = 0.251 eV.

With the second sampling of k the same atoms gave this.

```
   1 F= -.14652840E+04 E0= -.14652840E+04  d E =-.136691E-27
```

There the difference is −1465.2840 − (−1465.5126) = 0.229 eV. The error bar is √(0.023² + 0.094² + 0.001²), which is rounded to 0.10 eV.

Against the pure elements, with E_F = 0, E_f = 0.251 + (0.097) − (−3.397) + (−1)(−0.104) = 3.85 ± 0.10 eV. It becomes 3.85 − (−1.08) = 4.93 eV when Cl-rich and 3.85 − (0.00) = 3.85 eV when Cl-poor.

##### Its transition levels

Its lowest states cross where E_F = (3.85 − (−2.25))/2 = 3.05 eV, from +1 to −1.

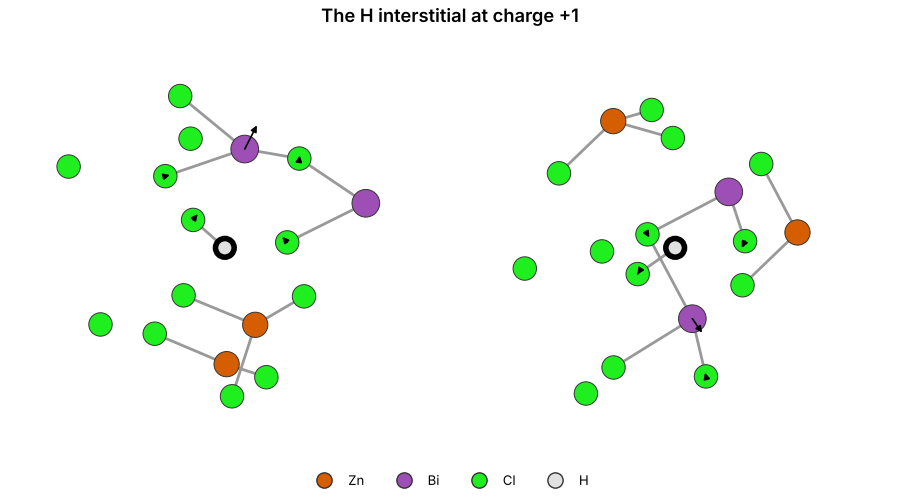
The relaxed atoms within 5.1 Å of the H interstitial at charge +1, in two views. The defect's own atom has a thick black ring. An arrow starts at an atom's new place and shows the move that brought it there, at true scale, where that is over 0.1 Å.

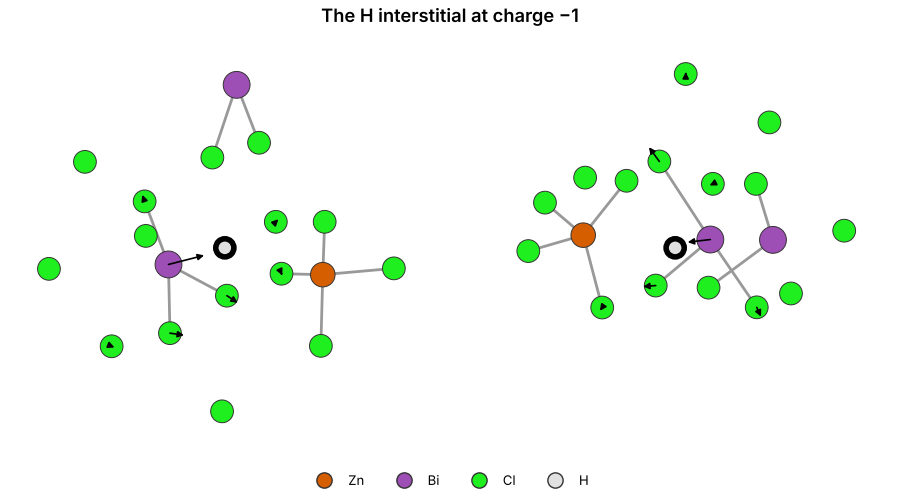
The relaxed atoms within 5.2 Å of the H interstitial at charge −1, in two views. The defect's own atom has a thick black ring. An arrow starts at an atom's new place and shows the move that brought it there, at true scale, where that is over 0.1 Å.

### All the dopants' energies

| Dopant | Charge | Cl-rich (eV) | Cl-poor (eV) | Error bar (eV) |
|---|---|---|---|---|
| Sc-on-Zn substitute | +1 | −0.48 | −1.87 | 0.17 |
| Sc-on-Zn substitute | 0 | 2.97 | 1.58 | 0.01 |
| Sc-on-Zn substitute | −1 | 6.40 | 5.01 | 0.31 |
| Li-on-Zn substitute | −1 | 1.55 | 2.94 | 0.07 |
| Ca-on-Bi substitute | −1 | 1.69 | 3.08 | 0.08 |
| S-on-Cl substitute | +1 | 1.05 | 0.57 | 0.11 |
| S-on-Cl substitute | 0 | 2.47 | 1.99 | 0.01 |
| S-on-Cl substitute | −1 | 3.70 | 3.22 | 0.10 |
| Cd-on-Dy substitute | +1 | 0.06 | 1.45 | 0.10 |
| Cd-on-Dy substitute | 0 | 1.09 | 2.48 | 0.01 |
| Cd-on-Dy substitute | −1 | 1.77 | 3.16 | 0.08 |
| Zr-on-Dy substitute | +1 | −0.96 | −2.35 | 0.09 |
| Zr-on-Dy substitute | 0 | 2.62 | 1.23 | 0.01 |
| Zr-on-Dy substitute | −1 | 5.91 | 4.52 | 0.12 |
| H interstitial | +1 | −1.17 | −2.25 | 0.13 |
| H interstitial | 0 | 3.24 | 2.16 | 0.01 |
| H interstitial | −1 | 4.93 | 3.85 | 0.10 |

These are for a Fermi level at the valence band's top. A value that stays negative at the crystal's own Fermi level means that the dopant would alloy with it, or form a compound that wasn't counted.

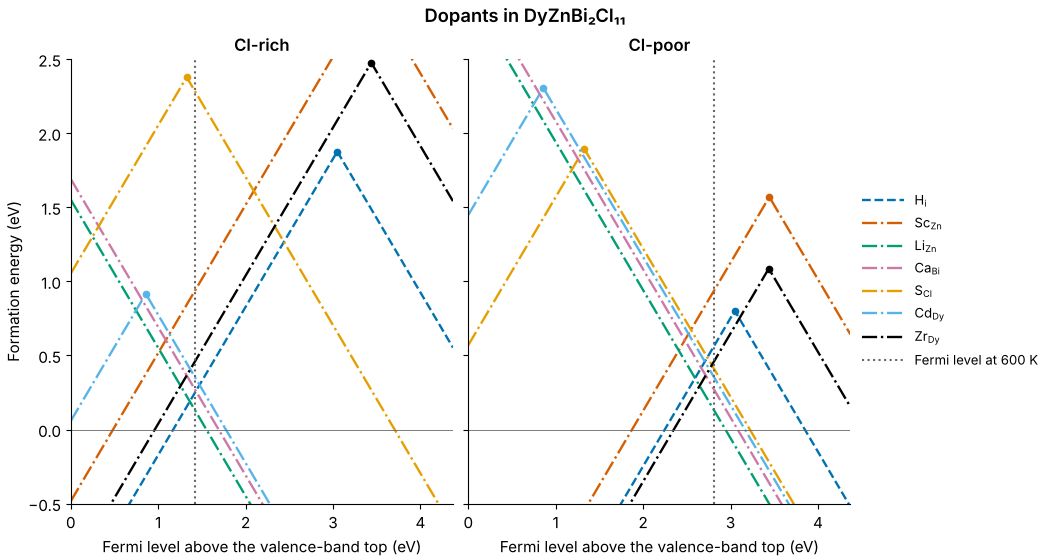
Each dopant's formation energy against the Fermi level, in the lowest of the charge states that gave an energy, under Cl-rich and Cl-poor conditions. A line's slope is the charge, and a dot is a transition level. Each dopant is as rich as its element and the binaries that were calculated allow, and its subscript is the site that it takes, or i between the sites. The dotted line is the Fermi level at which the undoped crystal is neutral at 600 K. Lines above 2.5 eV or below −0.5 eV are cut off.

| Dopant | Transition levels (eV above the valence band's top) |
|---|---|
| Sc-on-Zn substitute | (+1/−1) at 3.44 ± 0.17; at −1 an electron is mainly on a host Bi |
| Li-on-Zn substitute | −1 throughout, of the charges tried |
| Ca-on-Bi substitute | −1 throughout, of the charges tried |
| S-on-Cl substitute | (+1/−1) at 1.33 ± 0.07 |
| Cd-on-Dy substitute | (+1/−1) at 0.86 ± 0.06; at +1 a hole is mainly on a host Cl |
| Zr-on-Dy substitute | (+1/−1) at 3.44 ± 0.08; at −1 an electron is mainly on a host Bi |
| H interstitial | (+1/−1) at 3.05 ± 0.08 |

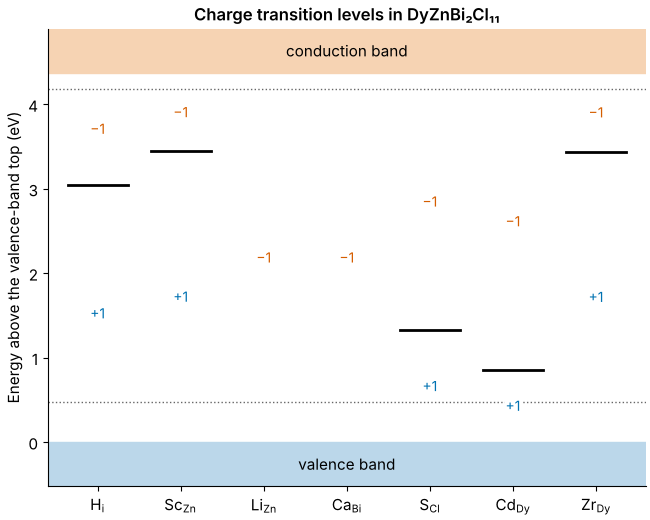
Each dopant's transition levels in the gap, as black bars, with the charge that it takes for a Fermi level between them. Only some charges were tried, so a level can be missing, most of all for a dear defect. One without a bar keeps one of those charges across the gap, and a range too narrow for a label has none. The band edges are HSE06's, and the dotted lines are those of r²SCAN+rVV10.

### What doping would give

For each dopant the neutrality of the crystal was solved again, with 1.0×10¹⁸ of its atoms per cm³ put in whether or not they would dissolve. The native defects reach equilibrium with them at 600 K, and all are then frozen and cooled to 300 K. Where native defects are cheap they take up a dopant's charge, and the carriers stay near the undoped crystal's, which has under 1 holes and under 1 electrons per cm³ when Cl-rich and under 1 holes and under 1 electrons per cm³ when Cl-poor. Electrons are taken to trap themselves, by 0.41 ± 0.06 eV with HSE06's edge, and those that have aren't counted as free.

| Dopant | Condition | Fermi level at 600 K (eV) | Commonest native defect (cm⁻³) | Fermi level at 300 K (eV) | Free holes (cm⁻³) | Free electrons (cm⁻³) | Self-trapped carriers (cm⁻³) | The sought free carrier, middle 68% of 150 draws from the error bars |
|---|---|---|---|---|---|---|---|---|
| Sc-on-Zn substitute | Cl-rich | 1.46 | Bi-on-Dy antisite, 7.5×10²⁰ | 1.41 | under 1 | under 1 | under 1 | electrons, under 1 |
| Sc-on-Zn substitute | Cl-poor | 2.85 | Bi-on-Dy antisite, 7.5×10²⁰ | 2.99 | under 1 | under 1 | 3.3×10⁵ | electrons, under 1 |
| Li-on-Zn substitute | Cl-rich | 1.35 | Bi-on-Dy antisite, 7.5×10²⁰ | 1.36 | under 1 | under 1 | under 1 | holes, under 1 |
| Li-on-Zn substitute | Cl-poor | 2.74 | Bi-on-Dy antisite, 7.5×10²⁰ | 2.96 | under 1 | under 1 | 8.6×10⁴ | holes, under 1 |
| Ca-on-Bi substitute | Cl-rich | 1.35 | Bi-on-Dy antisite, 7.5×10²⁰ | 1.36 | under 1 | under 1 | under 1 | holes, under 1 |
| Ca-on-Bi substitute | Cl-poor | 2.74 | Bi-on-Dy antisite, 7.5×10²⁰ | 2.96 | under 1 | under 1 | 8.6×10⁴ | holes, under 1 |
| S-on-Cl substitute | Cl-rich | 1.37 | Bi-on-Dy antisite, 7.5×10²⁰ | 1.35 | under 1 | under 1 | under 1 | holes, under 1 |
| S-on-Cl substitute | Cl-poor | 2.74 | Bi-on-Dy antisite, 7.5×10²⁰ | 2.96 | under 1 | under 1 | 8.6×10⁴ | holes, under 1 |
| Cd-on-Dy substitute | Cl-rich | 1.35 | Bi-on-Dy antisite, 7.5×10²⁰ | 1.36 | under 1 | under 1 | under 1 | holes, under 1 |
| Cd-on-Dy substitute | Cl-poor | 2.74 | Bi-on-Dy antisite, 7.5×10²⁰ | 2.96 | under 1 | under 1 | 8.6×10⁴ | holes, under 1 |
| Zr-on-Dy substitute | Cl-rich | 1.46 | Bi-on-Dy antisite, 7.5×10²⁰ | 1.41 | under 1 | under 1 | under 1 | electrons, under 1 |
| Zr-on-Dy substitute | Cl-poor | 2.85 | Bi-on-Dy antisite, 7.5×10²⁰ | 2.99 | under 1 | under 1 | 3.1×10⁵ | electrons, under 1 |
| H interstitial | Cl-rich | 1.46 | Bi-on-Dy antisite, 7.5×10²⁰ | 1.41 | under 1 | under 1 | under 1 | electrons, under 1 |
| H interstitial | Cl-poor | 2.85 | Bi-on-Dy antisite, 7.5×10²⁰ | 2.95 | under 1 | under 1 | 6.0×10⁴ | electrons, under 1 |

### Limits

Each dopant was tried on one site, from one start for each charge, or from two spin states for a second carrier on an anion or in a d shell, and all of hydrogen's charges started from its neutral structure. One that would rather sit elsewhere, or pair with a native defect, could compensate itself, and that wasn't tested. The error bars leave out the cell's size and the functional.

Further known sources of error: forms, sites, paths or phases that the search missed.

## Optical transitions of the defects in polymorph F3 of DyZnBi₂Cl₁₁

Light moves an electron faster than the atoms can follow. So a defect absorbs at its level's distance from a band plus the energy by which its new charge then relaxes, and emits at that distance less the relaxation of its old one. Each of those relaxation energies needs one charge calculated with the atoms where the other charge had left them.

The supercell of 90 atoms, the settings of VASP's r²SCAN+rVV10, the formation energy and the crystal's chemical potentials are those of the native point defects. There the perfect cell's energy was −1465.5272 eV, and HSE06's band edges gave E_v = −0.104 eV and a gap of 4.37 eV.

In such a cell the atoms screen the old charge q′, and only the electrons screen the new one, q. A unit charge's images cost 0.3857 eV with the electronic permittivity (as DFT gave it for the dielectric response, with principal values of 3.26, 3.72 and 4.28) and 0.1104 eV with the static one, so the relaxed atoms hold a charge p = −q′(1 − 0.1104/0.3857). After Gake, Kumagai, Freysoldt and Oba, the correction is then the old charge's own, less 0.3857(q′ + p)², plus 0.3857(q + p)², less (q + p)C + (q − q′)C′. C is the constant by which the sudden change of potential at the far atoms differs from a point charge's, and C′ is the old charge's such constant, from its table. That point charge is put on the atom with the largest share of the orbital, if that is over a quarter, and otherwise on the defect. A transition's error bar has those two constants' scatter and the two states' change with k. Levels in the gap were taken with common defects first. The list needn't be complete, and some of its defects may be rare.

### The Bi-on-Zn antisite (+1/0)

Among the native defects, the two relaxed states gave these values.

| State | E_defect − E_perfect (eV) | Far atoms' constant (V) | E_corr (eV) | E_f against the pure elements, at E_F = 0 (eV) |
|---|---|---|---|---|
| Bi-on-Zn antisite at +1 | −51.144 | −0.074 | 0.184 | −1.41 |
| Bi-on-Zn antisite at 0 | −47.831 | 0.000 | 0.000 | 1.83 |

At charge +1, with the atoms of charge 0, VASP ended with these iterations and levels, in eV.

```
       N       E                     dE             d eps       ncg     rms          rms(c)
...
DAV:   3    -0.151553312438E+04    0.22662E-01   -0.44318E-01   960   0.218E+00    0.257E+00
DAV:   4    -0.151552888340E+04    0.42410E-02   -0.15572E-01   896   0.122E+00    0.926E-01
DAV:   5    -0.151552899984E+04   -0.11643E-03   -0.33985E-02   888   0.586E-01    0.489E-01
DAV:   6    -0.151552880056E+04    0.19928E-03   -0.54186E-03   880   0.276E-01    0.270E-01
DAV:   7    -0.151552890061E+04   -0.10006E-03   -0.18620E-03   736   0.147E-01    0.842E-02
DAV:   8    -0.151552891378E+04   -0.13171E-04   -0.25690E-04   400   0.978E-02
   1 F= -.15155289E+04 E0= -.15155289E+04  d E =-.182302E-26

  free  energy   TOTEN  =     -1515.52891378 eV
  energy  without entropy=    -1515.52891378  energy(sigma->0) =    -1515.52891378

 k-point     1 :       0.2300   -0.2720   -0.4580
  band No.  band energies     occupation
    315       0.3772      2.00000
    316       0.3968      2.00000
    317       0.4069      2.00000
    318       0.4508      2.00000
    319       0.5012      2.00000
    320       0.5629      2.00000
    321       1.9293      0.00000
    322       3.4690      0.00000
    323       4.1006      0.00000
    324       4.3324      0.00000
    325       4.4602      0.00000
    326       4.5246      0.00000
```

This single point took 3 min of wall time on 16 CPU cores. Its potentials at the atoms were these, and are compared with those of the old charge's relaxed cell. Its atoms are Cl 1 to 66, Zn 67 to 71, Dy 72 to 77 and Bi 78 to 90.

```
       1 -96.6893       2 -96.2891       3 -96.9875       4 -96.0188       5 -96.0637
       6 -96.5501       7 -95.8518       8 -96.1207       9 -96.4306      10 -96.1649
      11 -96.5810      12 -96.5905      13 -96.0196      14 -96.2157      15 -96.3439
      16 -96.2755      17 -96.0180      18 -96.0735      19 -96.4978      20 -96.7445
      21 -96.3246      22 -95.9598      23 -96.0262      24 -96.3133      25 -97.1857
      26 -96.1303      27 -96.3667      28 -96.2923      29 -96.4992      30 -96.8706
      31 -96.7059      32 -96.8268      33 -96.3725      34 -96.4073      35 -96.4400
      36 -95.9903      37 -95.9986      38 -96.1482      39 -96.4800      40 -95.7788
      41 -96.2406      42 -97.2756      43 -96.4748      44 -96.6200      45 -96.7997
      46 -95.9865      47 -96.1320      48 -96.3980      49 -96.2839      50 -95.9987
      51 -96.1345      52 -96.6049      53 -96.6775      54 -96.2420      55 -95.9520
      56 -96.3010      57 -96.4672      58 -96.7109      59 -96.1505      60 -96.1707
      61 -96.2841      62 -96.5169      63 -96.4495      64 -97.0846      65 -96.6700
      66 -96.4067      67 -42.1026      68 -42.4873      69 -42.1669      70 -42.2142
      71 -42.3951      72 -40.4709      73 -40.4325      74 -40.4641      75 -40.4726
      76 -40.4592      77 -40.4356      78 -70.8929      79 -70.7248      80 -70.5117
      81 -70.5216      82 -70.4824      83 -70.8982      84 -72.1870      85 -70.6967
      86 -70.3847      87 -70.5297      88 -70.5403      89 -70.6262      90 -70.6987
```

Here p = 0.000, and C = 0.042 V with a scatter of 0.071 V, so the correction is 0.000 − 0.3857 × (0.000)² + 0.3857 × (1.000)² − (1.000)(0.042) − (+1)(0.000) = +0.343 eV. Charge +1 then relaxes by (−1515.5289 + (0.343)) − (−1516.6715 + (0.184)) = 1.30 eV.

At charge 0, with the atoms of charge +1, VASP ended with these iterations and levels, in eV.

```
       N       E                     dE             d eps       ncg     rms          rms(c)
...
DAV:  11    -0.151260567169E+04    0.35719E-01   -0.53523E-01  1856   0.164E+00    0.872E-01
DAV:  12    -0.151260858759E+04   -0.29159E-02   -0.56154E-02  1696   0.847E-01    0.693E-01
DAV:  13    -0.151260894433E+04   -0.35675E-03   -0.16546E-02  1896   0.453E-01    0.368E-01
DAV:  14    -0.151260951656E+04   -0.57223E-03   -0.36036E-03  1664   0.213E-01    0.175E-01
DAV:  15    -0.151260973038E+04   -0.21382E-03   -0.90289E-04  1032   0.121E-01    0.799E-02
DAV:  16    -0.151260974592E+04   -0.15535E-04   -0.65339E-04   992   0.997E-02
   1 F= -.15126097E+04 E0= -.15126097E+04  d E =-.242613E-09  mag=     1.0000

  free  energy   TOTEN  =     -1512.60974592 eV
  energy  without entropy=    -1512.60974592  energy(sigma->0) =    -1512.60974592

 spin component 1
 k-point     1 :       0.2300   -0.2720   -0.4580
  band No.  band energies     occupation
    316       0.3315      1.00000
    317       0.3556      1.00000
    318       0.4017      1.00000
    319       0.4239      1.00000
    320       0.4869      1.00000
    321       4.1198      1.00000
    322       4.2878      0.00000
    323       4.3891      0.00000
    324       4.4169      0.00000
    325       4.4473      0.00000
    326       4.5430      0.00000
    327       4.6230      0.00000
 spin component 2
 k-point     1 :       0.2300   -0.2720   -0.4580
  band No.  band energies     occupation
    315       0.3228      1.00000
    316       0.3375      1.00000
    317       0.3668      1.00000
    318       0.4104      1.00000
    319       0.4335      1.00000
    320       0.4944      1.00000
    321       4.3027      0.00000
    322       4.3901      0.00000
    323       4.4201      0.00000
    324       4.4920      0.00000
    325       4.5442      0.00000
    326       4.6182      0.00000
```

This single point took 5 min of wall time on 16 CPU cores. Its potentials at the atoms were these, and are compared with those of the old charge's relaxed cell. Its atoms are Cl 1 to 66, Zn 67 to 71, Dy 72 to 77 and Bi 78 to 90.

```
       1 -96.4750       2 -96.3592       3 -96.2039       4 -96.2507       5 -96.2952
       6 -96.5971       7 -95.9522       8 -96.2491       9 -96.5576      10 -96.0354
      11 -96.8170      12 -96.6588      13 -96.1815      14 -96.2053      15 -96.6037
      16 -96.5297      17 -96.1083      18 -96.3448      19 -96.6579      20 -96.7750
      21 -96.1658      22 -96.1456      23 -96.1966      24 -96.4836      25 -96.4099
      26 -96.3429      27 -96.1283      28 -96.4406      29 -96.7343      30 -96.3247
      31 -96.6697      32 -96.7139      33 -96.7240      34 -96.2819      35 -96.6262
      36 -95.8273      37 -96.2380      38 -96.2475      39 -96.4280      40 -96.0393
      41 -96.1516      42 -96.1672      43 -95.9015      44 -96.7044      45 -96.7465
      46 -96.1567      47 -96.0587      48 -96.5752      49 -96.4916      50 -96.3533
      51 -96.2641      52 -96.6556      53 -96.6752      54 -96.2013      55 -96.1825
      56 -96.2370      57 -96.3744      58 -96.7115      59 -96.4000      60 -96.3757
      61 -96.3739      62 -96.7775      63 -96.5828      64 -96.5655      65 -96.6799
      66 -96.6154      67 -42.1731      68 -42.2870      69 -42.2431      70 -42.2641
      71 -42.2578      72 -40.7457      73 -40.6483      74 -40.6162      75 -40.7113
      76 -40.5342      77 -40.5257      78 -70.4974      79 -70.3329      80 -70.7417
      81 -70.7605      82 -70.6986      83 -70.8177      84 -70.0745      85 -70.8657
      86 -70.1971      87 -70.5481      88 -70.6844      89 -70.5431      90 -70.3051
```

Here p = −0.714, and C = −0.116 V with a scatter of 0.153 V, so the correction is 0.184 − 0.3857 × (0.286)² + 0.3857 × (−0.714)² − (−0.714)(−0.116) − (−1)(−0.074) = +0.193 eV. Charge 0 then relaxes by (−1512.6098 + (0.193)) − (−1513.3584 + (0.000)) = 0.94 eV. At these atoms the electron is spread widely enough to count as a band's, so the defect's own relaxation energy may be larger than this.

The level is the difference of the two formation energies, 1.83 − (−1.41) = 3.23 eV above the valence band. Charge 0 is never the lowest, so it is metastable. A carrier spread out at the other charge's atoms, so the marked energies may be only bounds, with no band shape.

| The carrier comes from or goes to the | Zero-phonon line (eV) | Absorption (eV) | Emission (eV) | Width at 300 K (eV) |
|---|---|---|---|---|
| conduction band | 4.37 − 3.23 = 1.14 | 1.14 + 1.30 = 2.44 ± 0.08 | 1.14 − 0.94 = 0.20 ± 0.16 or less |  |
| valence band | 3.23 | 3.23 + 0.94 = 4.17 ± 0.16 or more | 3.23 − 1.30 = 1.93 ± 0.08 |  |

### The Bi-on-Zn antisite (0/−1)

Among the native defects, the two relaxed states gave these values.

| State | E_defect − E_perfect (eV) | Far atoms' constant (V) | E_corr (eV) | E_f against the pure elements, at E_F = 0 (eV) |
|---|---|---|---|---|
| Bi-on-Zn antisite at 0 | −47.831 | 0.000 | 0.000 | 1.83 |
| Bi-on-Zn antisite at −1 | −44.891 | −0.196 | −0.085 | 4.79 |

At charge 0, with the atoms of charge −1, VASP ended with these iterations and levels, in eV.

```
       N       E                     dE             d eps       ncg     rms          rms(c)
...
DAV:  13    -0.151222244086E+04    0.15479E-02   -0.23653E-02  1880   0.508E-01    0.394E-01
DAV:  14    -0.151222113106E+04    0.13098E-02   -0.42769E-03  1752   0.299E-01    0.197E-01
DAV:  15    -0.151221953556E+04    0.15955E-02   -0.28314E-03  1680   0.262E-01    0.997E-02
DAV:  16    -0.151221878652E+04    0.74904E-03   -0.34920E-03  1640   0.179E-01    0.864E-02
DAV:  17    -0.151221848883E+04    0.29769E-03   -0.20860E-03  1656   0.144E-01    0.687E-02
DAV:  18    -0.151221848843E+04    0.39493E-06   -0.88425E-04  1096   0.782E-02
   1 F= -.15122185E+04 E0= -.15122185E+04  d E =-.784460E-24  mag=     1.0000

  free  energy   TOTEN  =     -1512.21848843 eV
  energy  without entropy=    -1512.21848843  energy(sigma->0) =    -1512.21848843

 spin component 1
 k-point     1 :       0.2300   -0.2720   -0.4580
  band No.  band energies     occupation
    316       0.4277      1.00000
    317       0.4493      1.00000
    318       0.5020      1.00000
    319       0.5489      1.00000
    320       0.6003      1.00000
    321       0.8379      1.00000
    322       3.4401      0.00000
    323       3.9552      0.00000
    324       4.0868      0.00000
    325       4.1706      0.00000
    326       4.4162      0.00000
    327       4.5571      0.00000
 spin component 2
 k-point     1 :       0.2300   -0.2720   -0.4580
  band No.  band energies     occupation
    315       0.3885      1.00000
    316       0.4341      1.00000
    317       0.4627      1.00000
    318       0.5121      1.00000
    319       0.5524      1.00000
    320       0.6241      1.00000
    321       1.5812      0.00000
    322       3.6109      0.00000
    323       4.0842      0.00000
    324       4.1974      0.00000
    325       4.3223      0.00000
    326       4.4267      0.00000
```

This single point took 11 min of wall time on 16 CPU cores. Its potentials at the atoms were these, and are compared with those of the old charge's relaxed cell. Its atoms are Cl 1 to 66, Zn 67 to 71, Dy 72 to 77 and Bi 78 to 90.

```
       1 -96.8607       2 -96.1240       3 -96.9328       4 -96.1072       5 -96.1259
       6 -96.6228       7 -95.6895       8 -96.2068       9 -96.5179      10 -96.2701
      11 -96.5132      12 -96.7004      13 -96.0890      14 -95.3894      15 -96.3610
      16 -96.3094      17 -96.1538      18 -96.1240      19 -96.5545      20 -96.7969
      21 -96.5126      22 -96.0765      23 -95.9510      24 -96.3501      25 -96.9384
      26 -96.0564      27 -96.2201      28 -96.3212      29 -96.5530      30 -96.2737
      31 -96.7183      32 -96.9826      33 -96.4239      34 -95.9722      35 -96.5011
      36 -96.5017      37 -96.0039      38 -96.0775      39 -96.4391      40 -95.8545
      41 -96.1003      42 -97.0915      43 -96.5761      44 -96.6344      45 -96.8240
      46 -95.9144      47 -96.2061      48 -96.3950      49 -96.2030      50 -96.0504
      51 -96.0280      52 -96.4994      53 -96.6768      54 -96.4709      55 -95.9959
      56 -96.4067      57 -96.3650      58 -96.7904      59 -96.2336      60 -96.2576
      61 -95.9317      62 -96.3865      63 -96.5254      64 -96.8595      65 -96.6376
      66 -96.4787      67 -42.1858      68 -42.4895      69 -42.2412      70 -42.2632
      71 -42.3581      72 -40.5424      73 -40.4865      74 -40.2592      75 -40.4555
      76 -40.3937      77 -40.5135      78 -70.7411      79 -70.8127      80 -70.5684
      81 -70.6161      82 -70.5619      83 -71.0731      84 -71.2877      85 -70.7780
      86 -70.7535      87 -70.5251      88 -70.5020      89 -70.5111      90 -70.4282
```

Here p = 0.714, and C = 0.053 V with a scatter of 0.108 V, so the correction is −0.085 − 0.3857 × (−0.286)² + 0.3857 × (0.714)² − (0.714)(0.053) − (+1)(−0.196) = +0.238 eV. Charge 0 then relaxes by (−1512.2185 + (0.238)) − (−1513.3584 + (0.000)) = 1.38 eV.

At charge −1, with the atoms of charge 0, VASP ended with these iterations and levels, in eV.

```
       N       E                     dE             d eps       ncg     rms          rms(c)
...
DAV:   3    -0.150945720455E+04    0.42800E-02   -0.53767E-01   920   0.221E+00    0.279E+00
DAV:   4    -0.150944837474E+04    0.88298E-02   -0.17706E-01   904   0.119E+00    0.105E+00
DAV:   5    -0.150944974216E+04   -0.13674E-02   -0.32699E-02   912   0.589E-01    0.512E-01
DAV:   6    -0.150944912916E+04    0.61301E-03   -0.51885E-03   896   0.246E-01    0.301E-01
DAV:   7    -0.150944925875E+04   -0.12960E-03   -0.32384E-03   880   0.162E-01    0.101E-01
DAV:   8    -0.150944919685E+04    0.61910E-04   -0.28591E-04   408   0.102E-01
   1 F= -.15094492E+04 E0= -.15094492E+04  d E =-.845872E-14

  free  energy   TOTEN  =     -1509.44919685 eV
  energy  without entropy=    -1509.44919685  energy(sigma->0) =    -1509.44919685

 k-point     1 :       0.2300   -0.2720   -0.4580
  band No.  band energies     occupation
    316       0.3673      2.00000
    317       0.3934      2.00000
    318       0.4341      2.00000
    319       0.4606      2.00000
    320       0.5527      2.00000
    321       3.9096      2.00000
    322       4.1953      0.00000
    323       4.3585      0.00000
    324       4.4462      0.00000
    325       4.4905      0.00000
    326       4.5304      0.00000
    327       4.6262      0.00000
```

This single point took 4 min of wall time on 16 CPU cores. Its potentials at the atoms were these, and are compared with those of the old charge's relaxed cell. Its atoms are Cl 1 to 66, Zn 67 to 71, Dy 72 to 77 and Bi 78 to 90.

```
       1 -96.5132       2 -96.1217       3 -96.1882       4 -96.3695       5 -96.4188
       6 -96.6610       7 -95.9921       8 -96.3498       9 -96.6776      10 -96.0818
      11 -96.7766      12 -96.7469      13 -96.3044      14 -96.2327      15 -96.6912
      16 -96.6260      17 -96.2680      18 -96.4463      19 -96.7718      20 -96.8638
      21 -96.3134      22 -96.2756      23 -96.0367      24 -96.5891      25 -96.2535
      26 -96.3458      27 -96.2082      28 -96.4594      29 -96.8573      30 -95.7820
      31 -96.8044      32 -96.7674      33 -96.5678      34 -96.3551      35 -96.7609
      36 -95.7770      37 -96.2149      38 -96.1375      39 -96.5312      40 -96.1668
      41 -96.0341      42 -96.0394      43 -95.8860      44 -96.6421      45 -96.6877
      46 -96.0191      47 -96.1719      48 -96.5886      49 -96.3952      50 -96.1584
      51 -96.3053      52 -96.5601      53 -96.6424      54 -96.0287      55 -96.1306
      56 -96.3151      57 -96.3053      58 -96.8027      59 -96.5188      60 -96.5266
      61 -96.3700      62 -96.5700      63 -96.7028      64 -96.1072      65 -96.6921
      66 -96.7305      67 -42.3017      68 -42.3030      69 -42.3683      70 -42.3128
      71 -42.1336      72 -40.8387      73 -40.7700      74 -40.5278      75 -40.6710
      76 -40.4814      77 -40.5803      78 -70.2715      79 -70.4466      80 -70.8402
      81 -70.8979      82 -70.8356      83 -70.7996      84 -68.5317      85 -71.0063
      86 -70.2150      87 -70.6699      88 -70.6842      89 -70.4535      90 -70.4061
```

Here p = 0.000, and C = −0.080 V with a scatter of 0.118 V, so the correction is 0.000 − 0.3857 × (0.000)² + 0.3857 × (−1.000)² − (−1.000)(−0.080) − (−1)(0.000) = +0.306 eV. Charge −1 then relaxes by (−1509.4492 + (0.306)) − (−1510.4182 + (−0.085)) = 1.36 eV.

The level is the difference of the two formation energies, 4.79 − (1.83) = 2.96 eV above the valence band. Charge 0 is never the lowest, so it is metastable. No band shape: the two structures differ by up to 1.2 Å, by a rebuilding or a change of site, so absorption and emission needn't belong to one cycle.

| The carrier comes from or goes to the | Zero-phonon line (eV) | Absorption (eV) | Emission (eV) | Width at 300 K (eV) |
|---|---|---|---|---|
| conduction band | 4.37 − 2.96 = 1.41 | 1.41 + 1.38 = 2.79 ± 0.24 | 1.41 − 1.36 = 0.05 ± 0.12 |  |
| valence band | 2.96 | 2.96 + 1.36 = 4.32 ± 0.12 | 2.96 − 1.38 = 1.58 ± 0.24 |  |

### The Zn vacancy (0/−1)

Among the native defects, the two relaxed states gave these values.

| State | E_defect − E_perfect (eV) | Far atoms' constant (V) | E_corr (eV) | E_f against the pure elements, at E_F = 0 (eV) |
|---|---|---|---|---|
| Zn vacancy at 0 | 13.524 | 0.000 | 0.000 | 4.97 |
| Zn vacancy at −1 | 14.392 | −0.021 | 0.090 | 6.03 |

At charge 0, with the atoms of charge −1, VASP ended with these iterations and levels, in eV.

```
       N       E                     dE             d eps       ncg     rms          rms(c)
...
DAV:  25    -0.145113540225E+04    0.26813E-02   -0.37528E-03   696   0.116E-01    0.369E-01
DAV:  26    -0.145113589073E+04   -0.48848E-03   -0.22723E-03   656   0.657E-02    0.511E-01
DAV:  27    -0.145113508825E+04    0.80248E-03   -0.31515E-04   416   0.400E-02    0.522E-01
DAV:  28    -0.145113403841E+04    0.10498E-02   -0.15376E-03   456   0.578E-02    0.332E-01
DAV:  29    -0.145113381725E+04    0.22115E-03   -0.23393E-03   656   0.729E-02    0.160E-01
DAV:  30    -0.145113398624E+04   -0.16898E-03   -0.84356E-04   520   0.645E-02
   1 F= -.14511340E+04 E0= -.14511298E+04  d E =-.831734E-02

  free  energy   TOTEN  =     -1451.13398624 eV
  energy  without entropy=    -1451.12566890  energy(sigma->0) =    -1451.12982757

 k-point     1 :       0.2300   -0.2720   -0.4580
  band No.  band energies     occupation
    313       0.1206      2.00000
    314       0.1357      2.00000
    315       0.1616      2.00000
    316       0.1804      2.00000
    317       0.2189      1.98971
    318       0.2344      1.85780
    319       0.2754      0.15249
    320       4.1609      0.00000
    321       4.2369      0.00000
    322       4.3086      0.00000
    323       4.3676      0.00000
    324       4.4078      0.00000
```

This single point took 9 min of wall time on 16 CPU cores. Its potentials at the atoms were these, and are compared with those of the old charge's relaxed cell. Its atoms are Cl 1 to 66, Zn 67 to 71, Dy 72 to 77 and Bi 78 to 89.

```
       1 -96.6732       2 -96.7840       3 -96.0592       4 -96.4059       5 -96.4764
       6 -96.5886       7 -96.3132       8 -96.3692       9 -96.6452      10 -96.4196
      11 -96.5250      12 -96.8399      13 -96.3851      14 -96.4156      15 -96.5536
      16 -96.5814      17 -96.3322      18 -96.3285      19 -96.7612      20 -96.8335
      21 -96.4300      22 -96.3308      23 -96.2696      24 -96.6161      25 -96.5764
      26 -96.6064      27 -96.5867      28 -96.2064      29 -96.7700      30 -97.6392
      31 -96.9105      32 -96.9703      33 -96.8550      34 -96.6417      35 -96.7706
      36 -96.1332      37 -96.4221      38 -96.1712      39 -96.7779      40 -96.1797
      41 -96.3988      42 -96.1577      43 -96.3769      44 -96.8438      45 -96.8012
      46 -96.2332      47 -96.4251      48 -96.7219      49 -96.6885      50 -96.3590
      51 -96.4897      52 -96.8236      53 -96.9776      54 -96.3484      55 -96.3542
      56 -96.3588      57 -96.7302      58 -97.0000      59 -96.5093      60 -96.5740
      61 -96.5232      62 -96.9108      63 -96.7465      64 -97.6596      65 -96.9107
      66 -96.7203      67 -42.3710      68 -42.4123      69 -42.3928      70 -42.5048
      71 -42.5420      72 -40.7610      73 -40.7343      74 -40.6905      75 -40.8534
      76 -40.6766      77 -40.5949      78 -70.7242      79 -70.5162      80 -70.7151
      81 -70.8505      82 -70.8198      83 -70.9221      84 -71.0340      85 -70.5796
      86 -70.9141      87 -70.9247      88 -70.8778      89 -70.8767
```

Here p = 0.714, and C = 0.157 V with a scatter of 0.138 V, so the correction is 0.090 − 0.3857 × (−0.286)² + 0.3857 × (0.714)² − (0.714)(0.157) − (+1)(−0.021) = +0.164 eV. Charge 0 then relaxes by (−1451.1298 + (0.164)) − (−1452.0035 + (0.000)) = 1.04 eV.

At charge −1, with the atoms of charge 0, VASP ended with these iterations and levels, in eV.

```
       N       E                     dE             d eps       ncg     rms          rms(c)
...
DAV:  11    -0.144852190370E+04    0.95718E-01   -0.70677E-01  1760   0.155E+00    0.236E+00
DAV:  12    -0.144852446545E+04   -0.25618E-02   -0.12177E-01  1512   0.787E-01    0.972E-01
DAV:  13    -0.144852493904E+04   -0.47359E-03   -0.15289E-02  1816   0.380E-01    0.563E-01
DAV:  14    -0.144852512124E+04   -0.18220E-03   -0.92216E-03  1784   0.311E-01    0.317E-01
DAV:  15    -0.144852553916E+04   -0.41792E-03   -0.39748E-03  1724   0.166E-01    0.168E-01
DAV:  16    -0.144852557614E+04   -0.36990E-04   -0.89418E-04   968   0.841E-02
   1 F= -.14485256E+04 E0= -.14485256E+04  d E =-.495511E-06  mag=    -1.0015

  free  energy   TOTEN  =     -1448.52557614 eV
  energy  without entropy=    -1448.52557565  energy(sigma->0) =    -1448.52557590

 spin component 1
 k-point     1 :       0.2300   -0.2720   -0.4580
  band No.  band energies     occupation
    313       0.2311      1.00000
    314       0.3053      1.00000
    315       0.3713      1.00000
    316       0.5553      1.00000
    317       1.2127      1.00000
    318       1.4303      1.00000
    319       4.0608      0.00000
    320       4.1947      0.00000
    321       4.2222      0.00000
    322       4.3190      0.00000
    323       4.3368      0.00000
    324       4.3774      0.00000
 spin component 2
 k-point     1 :       0.2300   -0.2720   -0.4580
  band No.  band energies     occupation
    314       0.2955      1.00000
    315       0.3674      1.00000
    316       0.5381      1.00000
    317       1.0499      1.00000
    318       1.2641      1.00000
    319       3.9234      1.00000
    320       4.0502      0.00000
    321       4.1907      0.00000
    322       4.2092      0.00000
    323       4.3060      0.00000
    324       4.3191      0.00000
    325       4.3678      0.00000
```

This single point took 4 min of wall time on 16 CPU cores. Its potentials at the atoms were these, and are compared with those of the old charge's relaxed cell. Its atoms are Cl 1 to 66, Zn 67 to 71, Dy 72 to 77 and Bi 78 to 89.

```
       1 -96.7085       2 -96.5175       3 -96.0936       4 -96.5425       5 -96.5663
       6 -96.9280       7 -96.0433       8 -96.4751       9 -96.7607      10 -96.2593
      11 -97.0641      12 -96.9385      13 -96.3316      14 -96.4210      15 -96.8925
      16 -96.8130      17 -96.5005      18 -96.6346      19 -96.8540      20 -97.1148
      21 -96.4870      22 -96.4660      23 -96.3620      24 -96.6451      25 -96.3969
      26 -96.5132      27 -95.8981      28 -96.6522      29 -96.9565      30 -96.0060
      31 -96.7176      32 -96.9586      33 -96.9808      34 -96.7042      35 -96.8144
      36 -96.1229      37 -96.5341      38 -96.0031      39 -96.7842      40 -96.2725
      41 -96.1117      42 -95.6349      43 -96.2068      44 -96.9293      45 -96.8413
      46 -96.1815      47 -96.5136      48 -96.8260      49 -96.4903      50 -96.5774
      51 -96.5551      52 -96.6353      53 -96.7982      54 -96.3758      55 -96.4328
      56 -96.2695      57 -96.4053      58 -96.9810      59 -96.6901      60 -96.5736
      61 -96.6020      62 -96.6819      63 -96.8026      64 -96.0442      65 -96.9490
      66 -96.9542      67 -42.3816      68 -42.5959      69 -42.4741      70 -42.5315
      71 -42.1589      72 -41.0128      73 -40.8459      74 -40.8352      75 -40.9238
      76 -40.5611      77 -40.8329      78 -70.0376      79 -70.5953      80 -71.0508
      81 -71.0297      82 -70.8773      83 -70.8855      84 -71.0687      85 -70.5494
      86 -71.0070      87 -70.8949      88 -70.5627      89 -70.9521
```

Here p = 0.000, and C = −0.050 V with a scatter of 0.070 V, so the correction is 0.000 − 0.3857 × (0.000)² + 0.3857 × (−1.000)² − (−1.000)(−0.050) − (−1)(0.000) = +0.336 eV. Charge −1 then relaxes by (−1448.5256 + (0.336)) − (−1451.1350 + (0.090)) = 2.86 eV.

The level is the difference of the two formation energies, 6.03 − (4.97) = 1.06 eV above the valence band. No band shape: the two structures differ by up to 1.5 Å, by a rebuilding or a change of site, so absorption and emission needn't belong to one cycle.

| The carrier comes from or goes to the | Zero-phonon line (eV) | Absorption (eV) | Emission (eV) | Width at 300 K (eV) |
|---|---|---|---|---|
| conduction band | 4.37 − 1.06 = 3.31 | 3.31 + 1.04 = 4.35 ± 0.15 | 3.31 − 2.86 = 0.45 ± 0.07 |  |
| valence band | 1.06 | 1.06 + 2.86 = 3.92 ± 0.07 | 1.06 − 1.04 = 0.02 ± 0.15 |  |

### Limits

Only two points fix each parabola, so a large change of structure is described roughly. No transition's strength was calculated, nor the rate at which it would pass without light, so these are where bands would lie and not how bright they would be. An absorption above the gap would be hidden by the crystal's own. The error bars leave out the cell's size and the functional. The 4f shell of Dy is in the core, so its own absorption and emission are left out. The Bi-on-Dy antisite (0/−1) and Bi-on-Dy antisite (−1/−2) are left out, as the orbital that would be filled or emptied is centred far from the defect.

### A later check

For the Zn vacancy (0/−1), at the other charge's atoms, charge 0 lies 0.28 eV higher than the orbitals' levels imply, so a lower state, such as one with other spins, was probably missed, and absorption into it may start that much lower, and emission lie that much higher.

Further known sources of error: forms, sites, paths or phases that the search missed.
